# Simulated properties of ZnCr2CuI2Br8, polymorph S230

The nominal charges in ZnCr2CuI2Br8 are Zn +2, Cr +3, Cu +2, I -1 and Br -1. A structure search gave the polymorphs and their orderings their names. “The learned potential” is the interatomic potential of that search. Our DFT code, like VASP, is a plane-wave DFT code. r²SCAN+EpsX is a hybrid whose share of exact exchange is set by the crystal's calculated ε∞. These logs supplement a report on the compound, whose other calculations supply the inputs that aren't derived here.

S230, an ordered state, as relaxed in r²SCAN+rVV10 with no U, in fractional coordinates:
P1; a 7.753, b 14.605, c 14.833, α 104.2, β 90.0, γ 103.6
Zn 0.334 0.854 0.754
Zn 0.334 0.604 0.754
Zn 0.334 0.354 0.754
Zn 0.334 0.104 0.754
Cr 0.019 0.875 0.995
Cr 0.008 0.751 0.504
Cr 0.019 0.625 0.995
Cr 0.008 0.501 0.504
Cr 0.019 0.375 0.995
Cr 0.008 0.251 0.504
Cr 0.019 0.125 0.995
Cr 0.008 0.001 0.504
Cu 0.681 0.649 0.259
Cu 0.683 0.399 0.258
Cu 0.683 0.149 0.258
Cu 0.681 0.899 0.259
I 0.464 0.754 0.289
I 0.700 0.606 0.077
I 0.465 0.504 0.289
I 0.700 0.356 0.077
I 0.466 0.255 0.289
I 0.700 0.106 0.077
I 0.465 0.005 0.289
I 0.700 0.856 0.077
Br 0.528 0.745 0.719
Br 0.132 0.542 0.104
Br 0.900 0.959 0.888
Br 0.973 0.703 0.330
Br 0.041 0.800 0.681
Br 0.315 0.894 0.922
Br 0.237 0.653 0.497
Br 0.780 0.850 0.515
Br 0.529 0.495 0.719
Br 0.132 0.292 0.104
Br 0.900 0.709 0.889
Br 0.974 0.453 0.330
Br 0.041 0.550 0.681
Br 0.315 0.644 0.922
Br 0.237 0.403 0.497
Br 0.780 0.600 0.515
Br 0.529 0.245 0.719
Br 0.132 0.042 0.104
Br 0.901 0.459 0.888
Br 0.974 0.203 0.330
Br 0.041 0.300 0.681
Br 0.316 0.394 0.922
Br 0.237 0.153 0.497
Br 0.780 0.350 0.515
Br 0.529 0.995 0.719
Br 0.133 0.792 0.104
Br 0.900 0.209 0.888
Br 0.973 0.953 0.330
Br 0.041 0.050 0.681
Br 0.315 0.144 0.922
Br 0.236 0.903 0.496
Br 0.780 0.100 0.515
Zn has 4 Br at 2.39–2.43 Å; Cr has 6 I/Br at 2.50–2.74 Å; Cu has 4 I/Br at 2.36–2.62 Å.
By those neighbours, the Zn polyhedra share corners with one another and form chains; the Cr polyhedra share edges with one another and form chains; the Cu polyhedra share corners with one another and form chains. All the bonds between cations and anions together form sheets.

A calculation below may use another cell or other axes, or relax the structure again.

## Magnetism of ZnCr2CuI2Br8, polymorph S230

These runs look for the magnetic ground state. They fix a Hubbard U, try several fillings of the open shells, and go on to compare spin orders where there are any to compare.

Starting structure, polymorph S230 (state S325), from a relaxation in r²SCAN+rVV10 that didn't meet its tolerances
atoms  volume (Å³ an atom)
56     28.498

Our DFT code, linear response in r²SCAN+U, polymorph S230, in a first state, with U in = Cr 4.0 eV, Cu 4.0 eV, cell repeated 1×1×1
Crystal: 56 atoms, lattice volume = 1595.907 Å³
Cr (atom 0 and its equivalents): n₀ = 4.5084, χ₀ = -0.3448 eV⁻¹, χ = -0.1496 eV⁻¹, U = 3.783 eV
Cr (atom 1 and its equivalents): n₀ = 4.4715, χ₀ = -0.3380 eV⁻¹, χ = -0.1500 eV⁻¹, U = 3.709 eV
Cr (atom 2 and its equivalents): n₀ = 4.5158, χ₀ = -0.3487 eV⁻¹, χ = -0.1500 eV⁻¹, U = 3.798 eV
Cr (atom 3 and its equivalents): n₀ = 4.4722, χ₀ = -0.3367 eV⁻¹, χ = -0.1500 eV⁻¹, U = 3.698 eV
Cr (atom 4 and its equivalents): n₀ = 4.5177, χ₀ = -0.3478 eV⁻¹, χ = -0.1508 eV⁻¹, U = 3.757 eV
Cr (atom 5 and its equivalents): n₀ = 4.4717, χ₀ = -0.3378 eV⁻¹, χ = -0.1500 eV⁻¹, U = 3.703 eV
Cr (atom 6 and its equivalents): n₀ = 4.5526, χ₀ = -0.3524 eV⁻¹, χ = -0.1501 eV⁻¹, U = 3.820 eV
Cr (atom 7 and its equivalents): n₀ = 4.4710, χ₀ = -0.3386 eV⁻¹, χ = -0.1500 eV⁻¹, U = 3.710 eV
Cu (atom 8 and its equivalents): n₀ = 9.8403, χ₀ = -0.0831 eV⁻¹, χ = -0.0435 eV⁻¹, U = 10.760 eV
Cu (atom 9 and its equivalents): n₀ = 9.8371, χ₀ = -0.0840 eV⁻¹, χ = -0.0431 eV⁻¹, U = 11.068 eV
Cu (atom 10 and its equivalents): n₀ = 9.8394, χ₀ = -0.0834 eV⁻¹, χ = -0.0435 eV⁻¹, U = 10.797 eV
Cu (atom 11 and its equivalents): n₀ = 9.8174, χ₀ = -0.1048 eV⁻¹, χ = -0.0499 eV⁻¹, U = 10.253 eV

Our DFT code, linear response in r²SCAN+U, polymorph S230, in the lowest state of an earlier search, with U in = Cr 3.75 eV, Cu 10.72 eV, cell repeated 1×1×1
Crystal: 56 atoms, lattice volume = 1595.907 Å³
Cr (atom 0 and its equivalents): n₀ = 4.5078, χ₀ = -0.3472 eV⁻¹, χ = -0.1510 eV⁻¹, U = 3.741 eV
Cr (atom 1 and its equivalents): n₀ = 4.4730, χ₀ = -0.3402 eV⁻¹, χ = -0.1511 eV⁻¹, U = 3.681 eV
Cr (atom 2 and its equivalents): n₀ = 4.5151, χ₀ = -0.3502 eV⁻¹, χ = -0.1514 eV⁻¹, U = 3.748 eV
Cr (atom 3 and its equivalents): n₀ = 4.4741, χ₀ = -0.3391 eV⁻¹, χ = -0.1510 eV⁻¹, U = 3.674 eV
Cr (atom 4 and its equivalents): n₀ = 4.5196, χ₀ = -0.3498 eV⁻¹, χ = -0.1519 eV⁻¹, U = 3.722 eV
Cr (atom 5 and its equivalents): n₀ = 4.4733, χ₀ = -0.3399 eV⁻¹, χ = -0.1511 eV⁻¹, U = 3.675 eV
Cr (atom 6 and its equivalents): n₀ = 4.5511, χ₀ = -0.3546 eV⁻¹, χ = -0.1518 eV⁻¹, U = 3.768 eV
Cr (atom 7 and its equivalents): n₀ = 4.4721, χ₀ = -0.3404 eV⁻¹, χ = -0.1511 eV⁻¹, U = 3.678 eV
Cu (atom 8 and its equivalents): n₀ = 9.9200, χ₀ = -0.0212 eV⁻¹, χ = -0.0152 eV⁻¹, U = 18.166 eV
Cu (atom 9 and its equivalents): n₀ = 9.9167, χ₀ = -0.0220 eV⁻¹, χ = -0.0158 eV⁻¹, U = 17.705 eV
Cu (atom 10 and its equivalents): n₀ = 9.9195, χ₀ = -0.0213 eV⁻¹, χ = -0.0153 eV⁻¹, U = 18.233 eV
Cu (atom 11 and its equivalents): n₀ = 9.9111, χ₀ = -0.0257 eV⁻¹, χ = -0.0180 eV⁻¹, U = 16.552 eV

Mean energy of the shell's filled levels (eV), polymorph S230, and the U at which r²SCAN+U meets HSE06: U in + (HSE06 − at U in) / (at U in + 1 − at U in)
element  measured from                       HSE06  at U in  at U in + 1  U (eV)
Cu       the mean of the filled Br p levels  0.692  -2.641   -3.07        2.97

Our DFT code, linear response in r²SCAN+U, polymorph S230, in the lowest state of an earlier search, with U in = Cr 3.71 eV, Cu 2.97 eV, cell repeated 1×1×1
Crystal: 56 atoms, lattice volume = 1595.907 Å³
Cr (atom 0 and its equivalents): n₀ = 4.5125, χ₀ = -0.3517 eV⁻¹, χ = -0.1510 eV⁻¹, U = 3.775 eV
Cr (atom 1 and its equivalents): n₀ = 4.4769, χ₀ = -0.3432 eV⁻¹, χ = -0.1512 eV⁻¹, U = 3.698 eV
Cr (atom 2 and its equivalents): n₀ = 4.5202, χ₀ = -0.3556 eV⁻¹, χ = -0.1514 eV⁻¹, U = 3.790 eV
Cr (atom 3 and its equivalents): n₀ = 4.4776, χ₀ = -0.3417 eV⁻¹, χ = -0.1512 eV⁻¹, U = 3.687 eV
Cr (atom 4 and its equivalents): n₀ = 4.5222, χ₀ = -0.3537 eV⁻¹, χ = -0.1521 eV⁻¹, U = 3.745 eV
Cr (atom 5 and its equivalents): n₀ = 4.4772, χ₀ = -0.3430 eV⁻¹, χ = -0.1513 eV⁻¹, U = 3.692 eV
Cr (atom 6 and its equivalents): n₀ = 4.5562, χ₀ = -0.3603 eV⁻¹, χ = -0.1517 eV⁻¹, U = 3.811 eV
Cr (atom 7 and its equivalents): n₀ = 4.4764, χ₀ = -0.3440 eV⁻¹, χ = -0.1513 eV⁻¹, U = 3.701 eV
Cu (atom 8 and its equivalents): n₀ = 9.8206, χ₀ = -0.1045 eV⁻¹, χ = -0.0505 eV⁻¹, U = 10.039 eV
Cu (atom 9 and its equivalents): n₀ = 9.8181, χ₀ = -0.1047 eV⁻¹, χ = -0.0496 eV⁻¹, U = 10.420 eV
Cu (atom 10 and its equivalents): n₀ = 9.8196, χ₀ = -0.1047 eV⁻¹, χ = -0.0505 eV⁻¹, U = 10.068 eV
Cu (atom 11 and its equivalents): n₀ = 9.7954, χ₀ = -0.1310 eV⁻¹, χ = -0.0569 eV⁻¹, U = 9.709 eV

Our DFT code, linear response in r²SCAN+U, polymorph S230, in the lowest state of the search below, with U in = Cr 3.74 eV, Cu 10.06 eV, cell repeated 1×1×1
Crystal: 56 atoms, lattice volume = 1595.907 Å³
Cr (atom 0 and its equivalents): n₀ = 4.5081, χ₀ = -0.3475 eV⁻¹, χ = -0.1510 eV⁻¹, U = 3.743 eV
Cr (atom 1 and its equivalents): n₀ = 4.4733, χ₀ = -0.3405 eV⁻¹, χ = -0.1511 eV⁻¹, U = 3.682 eV
Cr (atom 2 and its equivalents): n₀ = 4.5154, χ₀ = -0.3506 eV⁻¹, χ = -0.1515 eV⁻¹, U = 3.749 eV
Cr (atom 3 and its equivalents): n₀ = 4.4744, χ₀ = -0.3394 eV⁻¹, χ = -0.1510 eV⁻¹, U = 3.675 eV
Cr (atom 4 and its equivalents): n₀ = 4.5199, χ₀ = -0.3501 eV⁻¹, χ = -0.1520 eV⁻¹, U = 3.723 eV
Cr (atom 5 and its equivalents): n₀ = 4.4736, χ₀ = -0.3402 eV⁻¹, χ = -0.1512 eV⁻¹, U = 3.675 eV
Cr (atom 6 and its equivalents): n₀ = 4.5514, χ₀ = -0.3549 eV⁻¹, χ = -0.1518 eV⁻¹, U = 3.770 eV
Cr (atom 7 and its equivalents): n₀ = 4.4724, χ₀ = -0.3407 eV⁻¹, χ = -0.1512 eV⁻¹, U = 3.679 eV
Cu (atom 8 and its equivalents): n₀ = 9.9152, χ₀ = -0.0238 eV⁻¹, χ = -0.0168 eV⁻¹, U = 17.212 eV
Cu (atom 9 and its equivalents): n₀ = 9.9117, χ₀ = -0.0247 eV⁻¹, χ = -0.0174 eV⁻¹, U = 16.845 eV
Cu (atom 10 and its equivalents): n₀ = 9.9146, χ₀ = -0.0240 eV⁻¹, χ = -0.0169 eV⁻¹, U = 17.279 eV
Cu (atom 11 and its equivalents): n₀ = 9.9053, χ₀ = -0.0291 eV⁻¹, χ = -0.0199 eV⁻¹, U = 15.723 eV

Mean energy of the shell's filled levels (eV), polymorph S230, and the U at which r²SCAN+U meets HSE06: U in + (HSE06 − at U in) / (at U in + 1 − at U in)
element  measured from                       HSE06  at U in  at U in + 1  U (eV)
Cu       the mean of the filled Br p levels  0.693  -2.361   -2.786       2.87



Occupation-matrix control in r²SCAN+U, polymorph S230, Cr with 3 electrons: 12 of 12 starts converged (the shell has 10 high-spin fillings), and the lowest 10 are listed
start                  above lowest (eV an ion)  gap (eV)  moments (μB)
↑ xz yz xy, ↓ none     0.0000                    0.69      Cr |m| 3.09 to 3.21 Cu |m| 0.00 to 0.01 Br |m| 0.01 to 0.12 I |m| 0.00 to 0.17
↑ z2 yz xy, ↓ none     0.0000                    0.69      Cr |m| 3.09 to 3.21 Cu |m| 0.00 to 0.01 Br |m| 0.01 to 0.12 I |m| 0.00 to 0.17
↑ z2 xz yz, ↓ none     0.0000                    0.69      Cr |m| 3.09 to 3.21 Cu |m| 0.00 to 0.01 Br |m| 0.01 to 0.12 I |m| 0.00 to 0.17
↑ z2 xz xy, ↓ none     0.0000                    0.69      Cr |m| 3.09 to 3.21 Cu |m| 0.00 to 0.01 Br |m| 0.01 to 0.12 I |m| 0.00 to 0.17
↑ yz x2-y2 xy, ↓ none  0.0000                    0.69      Cr |m| 3.09 to 3.21 Cu |m| 0.00 to 0.01 Br |m| 0.01 to 0.12 I |m| 0.00 to 0.17
↑ xz x2-y2 xy, ↓ none  0.0000                    0.69      Cr |m| 3.09 to 3.21 Cu |m| 0.00 to 0.01 Br |m| 0.01 to 0.12 I |m| 0.00 to 0.17
↑ z2 yz x2-y2, ↓ none  0.0000                    0.69      Cr |m| 3.09 to 3.21 Cu |m| 0.00 to 0.01 Br |m| 0.01 to 0.12 I |m| 0.00 to 0.17
↑ z2 x2-y2 xy, ↓ none  0.0000                    0.69      Cr |m| 3.09 to 3.21 Cu |m| 0.00 to 0.01 Br |m| 0.01 to 0.12 I |m| 0.00 to 0.17
↑ z2 xz x2-y2, ↓ none  0.0000                    0.69      Cr |m| 3.09 to 3.21 Cu |m| 0.00 to 0.01 Br |m| 0.01 to 0.12 I |m| 0.00 to 0.17
↑ xz yz x2-y2, ↓ none  0.2058                    0.57      Cr |m| 2.88 to 3.21 Cu |m| 0.00 to 0.01 Br |m| 0.00 to 0.12 I |m| 0.00 to 0.17

Occupation-matrix control in r²SCAN+U, polymorph S230, Cu with 10 electrons: 1 of 1 starts converged (the shell has 1 high-spin filling), and the lowest 1 are listed
start                                     above lowest (eV an ion)  gap (eV)  moments (μB)
↑ z2 xz yz x2-y2 xy, ↓ z2 xz yz x2-y2 xy  0.0000                    0.69      Cr |m| 3.09 to 3.21 Cu |m| 0.00 to 0.01 Br |m| 0.01 to 0.12 I |m| 0.00 to 0.17

U-ramping in r²SCAN+U, polymorph S230
share of U  E (eV)         gap (eV)
0           -216531.16181  0.314
0.1         -216529.01606  0.391
0.2         -216526.93505  0.463
0.4         -216522.95228  0.586
0.6         -216519.18601  0.662
0.8         -216515.6127   0.692
1           -216512.21361  0.688

The routes to the ground state at that U, polymorph S230. Each is named for its start, which the run is free to leave. The fillings tried have the nominal charge's count of electrons, or one within an electron of it. Where none of them beat the state that the search began with, an element's lowest filling is that state's
route                          E (eV)         gap (eV)  moments (μB)
lowest of all                  -216512.21361  0.688     Cr +3.17,+3.10,+3.15,+3.10,+3.12,+3.09,+3.21,+3.10 Cu -0.01,-0.00,-0.01,-0.01 Br |m| 0.01 to 0.12 I -0.01,-0.17,-0.08,-0.02,-0.06,-0.02,-0.08,-0.00
each element's lowest filling  -216512.21361  0.688     Cr +3.17,+3.10,+3.16,+3.10,+3.12,+3.09,+3.21,+3.10 Cu -0.01,-0.00,-0.01,-0.01 Br |m| 0.01 to 0.12 I -0.01,-0.17,-0.08,-0.02,-0.06,-0.02,-0.08,-0.00
Our code's search              -216512.21361  0.688     Cr +3.17,+3.10,+3.15,+3.10,+3.12,+3.09,+3.21,+3.10 Cu -0.01,-0.00,-0.01,-0.01 Br |m| 0.01 to 0.12 I -0.01,-0.17,-0.08,-0.02,-0.06,-0.02,-0.08,-0.00
U-ramping                      -216512.21361  0.688     Cr +3.17,+3.10,+3.15,+3.10,+3.12,+3.09,+3.21,+3.10 Cu -0.01,-0.00,-0.01,-0.01 Br |m| 0.01 to 0.12 I -0.01,-0.17,-0.08,-0.02,-0.06,-0.02,-0.08,-0.00

Unlike fillings after relaxation of the cell and atoms in r²SCAN+U+D4, polymorph S230. The spin orders are calculated on filling 1
state      atoms  volume (Å³ an atom)  space group  E (eV)         gap (eV)  moments (μB)
filling 1  56     29.398               P1           -216518.71032  0.74      Cr +3.23,+3.15,+3.21,+3.15,+3.18,+3.14,+3.28,+3.15 Cu -0.01,-0.00,-0.01,-0.01 Br |m| 0.01 to 0.13 I -0.00,-0.19,-0.08,-0.02,-0.07,-0.03,-0.10,-0.00
filling 2  56     29.398               P1           -216518.71032  0.74      Cr +3.23,+3.15,+3.21,+3.15,+3.18,+3.14,+3.28,+3.15 Cu -0.01,-0.00,-0.01,-0.01 Br |m| 0.01 to 0.13 I -0.00,-0.19,-0.08,-0.02,-0.07,-0.03,-0.10,-0.00
filling 3  56     29.217               P1           -216508.25178  0.833     Cr +1.21,+1.12,+1.18,+1.12,+1.14,+1.11,+1.26,+1.11 Cu -0.01,-0.00,-0.00,-0.01 Br |m| 0.00 to 0.10 I -0.01,-0.15,-0.06,-0.02,-0.04,-0.02,-0.07,-0.00

The same in HSE06+D4, polymorph S230
state      E (eV)         gap (eV)  moments (μB)
filling 1  -216106.97162  1.088     Cr +3.01,+2.97,+2.99,+2.96,+2.96,+2.96,+3.03,+2.97 Cu -0.01,-0.01,-0.01,-0.01 I +0.00,-0.11,-0.05,-0.01,-0.04,-0.01,-0.06,+0.00
filling 3  -216097.92411  1.134     Cr +1.04,+1.01,+1.03,+1.01,+1.02,+1.01,+1.05,+1.01 Cu -0.01,-0.00,-0.00,-0.01

The primitive cell to which the supercells and wavevectors below refer, and its spins, polymorph S230
a =   7.9010  -0.0159  -0.0230  (Å; length 7.901)
b =   3.4650  14.2147  -0.0111  (Å; length 14.631)
c =  -0.0420   3.7921  14.6509  (Å; length 15.134)
element  fractional position   moment (μB)
Cr       0.0066 0.8644 0.0035  +3.23
Cr       0.9933 0.7485 0.4970  +3.15
Cr       0.9717 0.6169 0.0097  +3.21
Cr       0.9961 0.4983 0.4963  +3.15
Cr       0.9544 0.3736 0.0141  +3.18
Cr       0.9956 0.2468 0.5005  +3.14
Cr       0.9829 0.1277 0.0092  +3.28
Cr       0.9923 0.9973 0.5010  +3.15

Collinear spin orders in r²SCAN+U, polymorph S230: the lowest 14 of 33, each against parallel spins in its own supercell (rows of the matrix on the primitive cell)
supercell    spins             above parallel (meV a primitive cell)  gap (eV)
100/010/002  ududududdddddddd  4.345                                  0.30
100/010/001  udududud          8.682                                  0.31
100/010/001  uuuuudud          41.918                                 0.33
100/010/001  udddddud          42.727                                 0.30
100/010/001  uududuuu          42.856                                 0.31
100/010/001  uduuuuud          43.458                                 0.31
100/010/001  ududddud          44.950                                 0.30
101/010/002  dduduuuuuududddd  46.440                                 0.33
101/010/002  uudddddudduuudud  48.848                                 0.31
101/010/002  ddddududuuuududu  50.335                                 0.32
100/010/001  uuuududu          56.825                                 0.31
101/010/002  udddddudduuududu  59.495                                 0.31
100/010/001  uuuddduu          78.587                                 0.32
100/010/001  uuuuddud          79.856                                 0.33

The order that is called the lowest from here on, polymorph S230
uuuuuuuu in 100/010/001

Heisenberg fit, E = −Σ J s·s′ over pairs of unit spins within 8.25 Å, polymorph S230: 33 orders, rms energy 106.470 meV, rms miss of an order that is left out 3.871 meV
pair   distance (Å)  pairs a cell  J (meV)         error (meV)
Cr–Cr  3.57–3.58     2             10.282          0.322
Cr–Cr  3.65–3.67     5             12.244          0.164
Cr–Cr  3.83–3.83     1             18.668          0.509
Cr–Cr  7.13–7.14     3             -0.113          0.247
Cr–Cr  7.22–7.25     3             0.315           0.230
Cr–Cr  7.31–7.32     4             -1.020          0.129
Cr–Cr  7.37–7.41     2             -0.554          0.286
Cr–Cr  7.48–7.49     2             -0.833          0.281
Cr–Cr  7.54–7.54     1             not determined
Cr–Cr  7.62–7.63     2             0.088           0.261
Cr–Cr  7.74–7.74     1             not determined
Cr–Cr  7.86–7.91     12            0.124           0.067
Cr–Cr  7.96–7.96     1             not determined
Cr–Cr  8.02–8.04     3             0.179           0.183
Cr–Cr  8.07–8.11     5             0.218           0.139
Cr–Cr  8.21–8.25     2             not determined

Our DFT code, HSE06, polymorph S230, the lowest order, run in supercell 100/010/002
Crystal: 112 atoms, lattice volume = 3292.549 Å³
Magnetization: 48.0000 μB (620.0000 up, 572.0000 down)
Absolute magnetization: 59.6581 μB (∫|ρ↑−ρ↓|, with the PAW one-centre terms)
E sigma→0 (E₀):  -432183.753722 eV

Our DFT code, HSE06, polymorph S230, a rival (ududududdddddddd in 100/010/002), run in supercell 100/010/002
Crystal: 112 atoms, lattice volume = 3292.549 Å³
Magnetization: -24.0000 μB (584.0000 up, 608.0000 down)
Absolute magnetization: 59.6269 μB (∫|ρ↑−ρ↓|, with the PAW one-centre terms)
E sigma→0 (E₀):  -432183.748225 eV

That rival above the lowest order, polymorph S230. It is the closest among the orders that fit one supercell with the lowest, kept their moments before the hybrid and differ from it in the fitted pairs' alignments. The hybrid's difference is rounded to a hundredth of a meV
functional  meV a primitive cell
r²SCAN+U    4.345
HSE06       2.750

Classical Monte Carlo on the fitted couplings, without anisotropy, polymorph S230. Those that aren't determined keep the damped fit's own values. The order parameter m is the root of the spins' share in their strongest wavevector, and the other columns are the largest cell's. χ is from the net moment's mean square with nothing subtracted, so in a cell with a net moment it grows with the cell
T (K)  m, 384 spins  m, 1024 spins  m, 3456 spins  C (k_B a spin)  χ (μB/T a spin)  net moment / saturation  wavevector
8.09   0.886         0.867          0.870          1.06            0.918            0.028                    0 0 0.5
10     0.851         0.833          0.832          1.23            1.1              0.033                    0 0 0.5
13.3   0.799         0.780          0.771          1.04            0.754            0.032                    0 0 0.5
17.6   0.702         0.687          0.687          1.03            0.683            0.036                    0 0 0.5
21.8   0.620         0.549          0.564          1.54            1.02             0.049                    0 0 0.5
28.9   0.415         0.306          0.205          1.50            0.919            0.054                    0 0 0.333
38.3   0.321         0.219          0.130          0.95            0.58             0.049                    0.083 0 0.667
50     0.280         0.187          0.111          0.83            0.229            0.036                    0 0 0.167
62.9   0.265         0.173          0.102          0.73            0.145            0.031                    0.167 0 0.333

Peaks in that Monte Carlo, polymorph S230
spins  peak of m's variance (K)  maximum of smoothed C (K)  its height (k_B a spin)
384    26.78                     23.4                       1.22
1024   25.04                     25.1                       1.39
3456   25.17                     28.9                       1.32
peak of m's variance for 8 sets of couplings drawn from the fit's errors, each cooled through half as many temperatures, 384 spins (K): 29.09, 29.41, 25.96, 29.69, 22.87, 26.19, 22.2, 22.01
their standard deviation (K): 3.27
m at the lowest temperature (2 K), from the smallest cell to the largest: 0.973, 0.968, 0.968
the largest cell's strongest wavevector at the 37 temperatures below the peak: 0 0 0.5 at 37
its highest m there: 0.968

The lowest order after its own relaxation in r²SCAN+U+D4, polymorph S230
state         atoms  volume (Å³ an atom)  space group  E (eV)         gap (eV)  moments (μB)
lowest order  56     29.398               P1           -216518.71032  0.739     Cr +3.23,+3.15,+3.21,+3.15,+3.18,+3.14,+3.28,+3.15 Cu -0.01,-0.00,-0.01,-0.01 Br |m| 0.01 to 0.13 I -0.00,-0.19,-0.08,-0.02,-0.07,-0.03,-0.10,-0.00



Our DFT code, the lowest of the runs with spin–orbit coupling, polymorph S230. Fully relativistic potentials give this energy a zero of its own.
r²SCAN+U gives a shell that isn't half full too little orbital moment, in an f shell by several times, so its orbital and total moments here are unreliable
Magnetization: |M| = 24.0540 μB,  M = (-5.8177, -23.2410, -2.1465) μB
E sigma→0 (E₀):  -216283.301271 eV
--- Hubbard shell moments (per corrected site; Tr N in electrons; μ in μ_B) ---
  shell 0 (Cr): Tr N=4.4924  μ_S=(-0.8493, -3.3921, -0.3130)  μ_L=(+0.0007, -0.0113, +0.0043)  μ=(-0.8486, -3.4034, -0.3087)
  shell 1 (Cr): Tr N=4.4568  μ_S=(-0.8219, -3.2825, -0.3027)  μ_L=(-0.0024, -0.0070, +0.0002)  μ=(-0.8244, -3.2895, -0.3025)
  shell 2 (Cr): Tr N=4.5001  μ_S=(-0.8441, -3.3695, -0.3105)  μ_L=(-0.0053, -0.0142, -0.0004)  μ=(-0.8494, -3.3837, -0.3109)
  shell 3 (Cr): Tr N=4.4573  μ_S=(-0.8201, -3.2759, -0.3020)  μ_L=(-0.0022, -0.0060, +0.0001)  μ=(-0.8223, -3.2819, -0.3019)
  shell 4 (Cr): Tr N=4.5002  μ_S=(-0.8356, -3.3380, -0.3077)  μ_L=(-0.0043, -0.0158, -0.0018)  μ=(-0.8399, -3.3538, -0.3095)
  (the other shells' lines are left out)

Classical Monte Carlo on the fitted couplings, with an anisotropy of 0.0000, 0.1920, 0.5874 meV a spin (the principal values over the cell's 8 spins), polymorph S230. Those that aren't determined keep the damped fit's own values. The order parameter m is the root of the spins' share in their strongest wavevector, and the other columns are the largest cell's. χ is from the net moment's mean square with nothing subtracted, so in a cell with a net moment it grows with the cell
T (K)  m, 384 spins  m, 1024 spins  m, 3456 spins  C (k_B a spin)  χ (μB/T a spin)  net moment / saturation  wavevector
9.47   0.900         0.898          0.897          0.95            0.414            0.020                    0 0 0.5
11.8   0.875         0.868          0.870          0.99            0.435            0.022                    0 0 0.5
15.7   0.821         0.817          0.818          1.19            0.522            0.029                    0 0 0.5
20     0.755         0.745          0.747          1.33            0.488            0.031                    0 0 0.5
25.9   0.609         0.600          0.614          1.46            0.506            0.037                    0 0 0.5
34.4   0.351         0.256          0.158          1.09            0.621            0.049                    0.083 0 0.333
45.9   0.290         0.198          0.117          0.95            0.342            0.041                    0.167 0 0.5
56.9   0.271         0.181          0.105          0.89            0.188            0.034                    0.083 0 0.667

Peaks in that Monte Carlo, polymorph S230
spins  peak of m's variance (K)  maximum of smoothed C (K)  its height (k_B a spin)
384    28.01                     27.8                       1.56
1024   28.24                     27.8                       1.46
3456   30.03                     27.8                       1.74
peak of m's variance for 8 sets of couplings drawn from the fit's errors, each cooled through half as many temperatures, 384 spins (K): 31.77, 33.17, 29.58, 33.28, 27.19, 31.21, 28.25, 27.29
their standard deviation (K): 2.49
m at the lowest temperature (2 K), from the smallest cell to the largest: 0.981, 0.980, 0.980
the largest cell's strongest wavevector at the 39 temperatures below the peak: 0 0 0.5 at 38; 0.083 0 0.5 at 1
its highest m there: 0.980

Our DFT code, high-frequency dielectric tensor by linear response in HSE06, polymorph S230, and the hybrid's share of exact exchange
  4.663    3.135   -0.050
  3.135   17.675    0.197
 -0.050    0.197    4.245
3 / trace = 3 / 26.582 = 0.113
Our DFT code warned that the k-mesh looks too coarse for this response.

### Limits

An order is the lowest only among the collinear ones that were tried, and on the one state of the open shells that they started from. Any temperature is for classical spins with fitted couplings. For an open f shell that isn't half filled, those leave out the shell's large anisotropy, and the temperature is no prediction.

## Charges and bonding of ZnCr2CuI2Br8 in polymorph S230

It is one ordered structure, in space group Cm.

Bader's analysis divides space at the surfaces across which the electron density has no gradient, so that each nucleus has a basin. The basins were found in the density of all electrons, rebuilt from the projector-augmented waves, with the weights of Yu and Trinkle in critic2. The smooth valence density was then added up in them, since a grid can't resolve the cusps at the nuclei.

The cell has 56 atoms, and these vectors in Å, which fix the axes x, y and z and all fractional coordinates: a₁ = (7.7526, -0.0067, -0.0098); a₂ = (3.4537, 14.1912, -0.0057); a₃ = (0.0126, 3.7572, 14.3489). The density is that of r²SCAN+rVV10 in VASP at 600 eV, on a 3×2×2 mesh of k-points, and is tabulated on a grid of 144×250×250 points. A Hubbard U − J of 2.2 eV on the d shell of Cr is added, as calculated in VASP for this composition, chosen within the range tried to match HSE06's moment, and the structure is kept as it was relaxed, without a U and with the relaxation's own spins. That relaxation ended with no gap. The spins are parallel, as in the relaxation, which need not be the lowest order.

```
       N       E                     dE             d eps       ncg     rms          rms(c)
DAV:   1     0.859566505874E+04    0.85957E+04   -0.18507E+05 11265   0.197E+03
DAV:   2     0.152582507610E+04   -0.70698E+04   -0.66485E+04 14340   0.821E+02
DAV:   3    -0.499914753814E+03   -0.20257E+04   -0.18959E+04 17520   0.476E+02
DAV:   4    -0.924294106541E+03   -0.42438E+03   -0.40296E+03 20160   0.294E+02
DAV:   5    -0.996532755226E+03   -0.72239E+02   -0.69949E+02 20160   0.147E+02
DAV:   6    -0.100914764054E+04   -0.12615E+02   -0.12230E+02 20160   0.747E+01    0.572E+01
DAV:   7    -0.846218348516E+03    0.16293E+03   -0.19352E+02 18510   0.105E+02    0.285E+01
DAV:   8    -0.853865135968E+03   -0.76468E+01   -0.35845E+01 19980   0.352E+01    0.260E+01
DAV:   9    -0.855972898209E+03   -0.21078E+01   -0.80098E+00 19110   0.181E+01    0.170E+01
DAV:  10    -0.856499748025E+03   -0.52685E+00   -0.35293E+00 19260   0.137E+01    0.957E+00
DAV:  11    -0.856860888236E+03   -0.36114E+00   -0.29266E+00 20160   0.891E+00    0.415E+00
DAV:  12    -0.857030161051E+03   -0.16927E+00   -0.49856E-01 17895   0.701E+00    0.201E+00
DAV:  13    -0.857037715483E+03   -0.75544E-02   -0.93845E-02 19635   0.201E+00    0.146E+00
DAV:  14    -0.857036934043E+03    0.78144E-03   -0.36155E-02 18555   0.148E+00    0.928E-01
DAV:  15    -0.857036290535E+03    0.64351E-03   -0.47888E-02 19455   0.111E+00    0.420E-01
DAV:  16    -0.857036872983E+03   -0.58245E-03   -0.92242E-03 18930   0.766E-01    0.259E-01
DAV:  17    -0.857036720524E+03    0.15246E-03   -0.23045E-03 17415   0.359E-01    0.135E-01
DAV:  18    -0.857036791085E+03   -0.70561E-04   -0.77972E-04 18195   0.175E-01    0.743E-02
DAV:  19    -0.857036789361E+03    0.17240E-05   -0.22697E-04 16350   0.927E-02    0.531E-02
DAV:  20    -0.857036763784E+03    0.25577E-04   -0.73619E-05 11610   0.709E-02    0.408E-02
DAV:  21    -0.857036706261E+03    0.57523E-04   -0.36262E-05  9210   0.615E-02    0.167E-02
DAV:  22    -0.857036697440E+03    0.88212E-05   -0.38595E-05  9375   0.446E-02
   1 F= -.85703670E+03 E0= -.85702987E+03  d E =-.136519E-01  mag=    23.9394
```

This is critic2's table, with the atoms in order of atomic number. Volumes are in bohr³, each of 0.14818 Å³. The last column has the valence electrons in each basin, and the columns cp, ncp and mult, which label the sites, aren't used. Nor are Pop and Lap, the sums of the whole density and its Laplacian, which the cusps spoil.

```
* Integrated atomic properties
# Integrable properties 1 to 4
# Id   cp   ncp   Name  Z   mult     Volume            Pop             Lap          electrons
  1    1    1      Cr   24  --   6.98576500E+01  2.35076503E+01 -3.13359285E+00  1.25146278E+01
  2    2    2      Cr   24  --   6.81024947E+01  2.35125678E+01 -1.51377345E+00  1.24666787E+01
  3    3    3      Cr   24  --   6.98551140E+01  2.20851698E+01 -1.71061361E+00  1.25145639E+01
  4    4    4      Cr   24  --   6.81027210E+01  2.37072042E+01 -3.37059227E+00  1.24667283E+01
  5    5    5      Cr   24  --   6.98312510E+01  2.30567018E+01 -3.38228146E+00  1.25145707E+01
  6    6    6      Cr   24  --   6.81091571E+01  2.32898179E+01 -6.69407581E-01  1.24667142E+01
  7    7    7      Cr   24  --   6.98329791E+01  2.19457165E+01 -1.55584532E+00  1.25146556E+01
  8    8    8      Cr   24  --   6.81067124E+01  2.39717118E+01 -3.77496810E+00  1.24666826E+01
  9    9    9      Cu   29  --   1.00984427E+02  2.83621089E+01 -6.43808190E-02  1.04974831E+01
  10   10   10     Cu   29  --   1.00888671E+02  2.74565973E+01  2.28732494E-01  1.04979741E+01
  11   11   11     Cu   29  --   1.00934843E+02  2.74672864E+01 -5.49336254E-01  1.04977131E+01
  12   12   12     Cu   29  --   1.01002452E+02  2.88073403E+01 -1.71975718E-01  1.04972800E+01
  13   13   13     Zn   30  --   9.16149450E+01  2.80310132E+01 -1.45664876E+00  1.09928651E+01
  14   14   14     Zn   30  --   9.16007865E+01  2.83860131E+01 -2.19307758E-01  1.09929451E+01
  15   15   15     Zn   30  --   9.15967514E+01  2.79300738E+01 -1.42909625E+00  1.09929531E+01
  16   16   16     Zn   30  --   9.16021154E+01  2.83832423E+01 -2.40166729E-01  1.09929514E+01
  17   17   17     Br   35  --   2.48081199E+02  3.65074445E+01  8.65691553E-01  7.49902614E+00
  18   18   18     Br   35  --   2.19348535E+02  3.55027438E+01 -5.67800950E+00  7.52293172E+00
  19   19   19     Br   35  --   2.20273437E+02  3.48840145E+01 -1.40958725E-01  7.51755913E+00
  20   20   20     Br   35  --   2.13319486E+02  3.45065505E+01  7.42780155E-01  7.49389766E+00
  21   21   21     Br   35  --   2.13494641E+02  3.51999387E+01  2.13304546E+00  7.51032520E+00
  22   22   22     Br   35  --   2.21631975E+02  3.41047464E+01 -2.86853974E-01  7.52855251E+00
  23   23   23     Br   35  --   2.27079203E+02  3.99121303E+01  3.74118194E+00  7.52738425E+00
  24   24   24     Br   35  --   2.32177825E+02  3.42911338E+01 -3.56310541E-01  7.52102777E+00
  25   25   25     Br   35  --   2.48081847E+02  3.70039347E+01  3.69350051E-01  7.49905795E+00
  26   26   26     Br   35  --   2.19230949E+02  5.11910123E+01  1.13043257E+01  7.52293592E+00
  27   27   27     Br   35  --   2.20324721E+02  3.50123542E+01 -2.97368641E-01  7.51747426E+00
  28   28   28     Br   35  --   2.13177653E+02  3.45750670E+01  1.17125339E+00  7.49394193E+00
  29   29   29     Br   35  --   2.13444937E+02  3.44955850E+01 -1.48935482E+00  7.51014257E+00
  30   30   30     Br   35  --   2.21698152E+02  3.42697619E+01  6.43161353E-01  7.52859699E+00
  31   31   31     Br   35  --   2.26992725E+02  3.53149322E+01 -1.53864616E+00  7.52739834E+00
  32   32   32     Br   35  --   2.32157249E+02  3.53679915E+01  2.77137734E+00  7.52101592E+00
  33   33   33     Br   35  --   2.48059705E+02  3.63965958E+01  8.30039497E-01  7.49899077E+00
  34   34   34     Br   35  --   2.19314297E+02  3.49681606E+01 -6.42035942E+00  7.52297079E+00
  35   35   35     Br   35  --   2.20228713E+02  3.53059956E+01  1.31777821E-01  7.51755143E+00
  36   36   36     Br   35  --   2.13297929E+02  3.42924418E+01  1.40998053E+00  7.49411432E+00
  37   37   37     Br   35  --   2.13409808E+02  3.52224475E+01  2.09754973E+00  7.51028801E+00
  38   38   38     Br   35  --   2.21574254E+02  3.40769776E+01 -3.44938614E-01  7.52833772E+00
  39   39   39     Br   35  --   2.27038610E+02  4.15667130E+01  3.88761417E+00  7.52742077E+00
  40   40   40     Br   35  --   2.32175872E+02  3.42006968E+01 -6.10530014E-01  7.52105562E+00
  41   41   41     Br   35  --   2.48091526E+02  3.67859726E+01  3.64991018E-01  7.49904845E+00
  42   42   42     Br   35  --   2.19434526E+02  4.59582711E+01  9.06163110E+00  7.52294089E+00
  43   43   43     Br   35  --   2.20169561E+02  3.53110579E+01 -1.86203402E-02  7.51761711E+00
  44   44   44     Br   35  --   2.13363097E+02  3.50428180E+01  1.69528117E+00  7.49385893E+00
  45   45   45     Br   35  --   2.13445721E+02  3.45328355E+01 -1.45547876E+00  7.51037473E+00
  46   46   46     Br   35  --   2.21543744E+02  3.42745732E+01  6.22929464E-01  7.52853821E+00
  47   47   47     Br   35  --   2.27116539E+02  3.55005769E+01 -1.50845290E+00  7.52740842E+00
  48   48   48     Br   35  --   2.32190591E+02  3.51852414E+01  2.90679221E+00  7.52108545E+00
  49   49   49     I    53  --   2.72810422E+02  5.14863986E+01 -1.33284689E+00  7.16487737E+00
  50   50   50     I    53  --   2.65845451E+02  5.15522176E+01 -5.31610907E+00  7.24396779E+00
  51   51   51     I    53  --   2.72491878E+02  5.26546678E+01  1.55659360E+00  7.16374976E+00
  52   52   52     I    53  --   2.65355727E+02  5.24793806E+01  3.19363530E+00  7.24244367E+00
  53   53   53     I    53  --   2.72443580E+02  5.15137692E+01 -3.37229829E-01  7.16341339E+00
  54   54   54     I    53  --   2.65357072E+02  5.15522787E+01 -5.41897810E+00  7.24274299E+00
  55   55   55     I    53  --   2.72640575E+02  5.21393879E+01  1.03837586E+00  7.16404279E+00
  56   56   56     I    53  --   2.65901349E+02  5.20087507E+01  3.02494230E+00  7.24450813E+00
------------------------------------------------------------------------------------------------
  Sum                            1.06558382E+04  1.98604778E+03  3.44977380E-11  4.84000003E+02
```

critic2 took 37.9 s, reading the grids included, with 16 threads (AMD EPYC).

The basins hold 484.000 of the cell's 484 valence electrons, and fill 1579.03 of its 1579.03 Å³. An atom's charge is the valence count that the calculation gives it, less the electrons N in its basin. Its radius is that of a sphere of the basin's volume.

The moments are sums of VASP's spin density in soft-edged spheres round the atoms, as large as can be without overlapping (radii Cr 1.14 Å). They miss the spin between the spheres, so they can lie below VASP's projected moments.

| Site | Atoms | Fractional position | Valence | N | Charge (e) | Volume (Å³) | Radius (Å) | Moment in a sphere (μB) |
| --- | --- | --- | --- | --- | --- | --- | --- | --- |
| Zn1 | 1 | 0.666 0.854 0.246 | 12 | 10.993 | +1.007 | 13.58 | 1.48 | 0.00 |
| Zn2 | 1 | 0.666 0.604 0.246 | 12 | 10.993 | +1.007 | 13.57 | 1.48 | 0.00 |
| Zn3 | 1 | 0.665 0.354 0.246 | 12 | 10.993 | +1.007 | 13.57 | 1.48 | 0.00 |
| Zn4 | 1 | 0.665 0.104 0.246 | 12 | 10.993 | +1.007 | 13.57 | 1.48 | 0.00 |
| Cr1 | 1 | 0.981 0.875 0.005 | 14 | 12.515 | +1.485 | 10.35 | 1.35 | +2.96 |
| Cr2 | 1 | 0.992 0.751 0.496 | 14 | 12.467 | +1.533 | 10.09 | 1.34 | +2.93 |
| Cr3 | 1 | 0.981 0.625 0.005 | 14 | 12.515 | +1.485 | 10.35 | 1.35 | +2.96 |
| Cr4 | 1 | 0.992 0.501 0.496 | 14 | 12.467 | +1.533 | 10.09 | 1.34 | +2.93 |
| Cr5 | 1 | 0.981 0.375 0.005 | 14 | 12.515 | +1.485 | 10.35 | 1.35 | +2.96 |
| Cr6 | 1 | 0.992 0.251 0.496 | 14 | 12.467 | +1.533 | 10.09 | 1.34 | +2.93 |
| Cr7 | 1 | 0.981 0.125 0.005 | 14 | 12.515 | +1.485 | 10.35 | 1.35 | +2.96 |
| Cr8 | 1 | 0.992 0.001 0.496 | 14 | 12.467 | +1.533 | 10.09 | 1.34 | +2.93 |
| Cu1 | 1 | 0.319 0.649 0.741 | 11 | 10.498 | +0.502 | 14.96 | 1.53 | -0.01 |
| Cu2 | 1 | 0.317 0.399 0.742 | 11 | 10.498 | +0.502 | 14.95 | 1.53 | -0.01 |
| Cu3 | 1 | 0.317 0.149 0.742 | 11 | 10.498 | +0.502 | 14.96 | 1.53 | -0.01 |
| Cu4 | 1 | 0.319 0.899 0.741 | 11 | 10.497 | +0.503 | 14.97 | 1.53 | -0.01 |
| I1 | 1 | 0.536 0.754 0.711 | 7 | 7.165 | -0.165 | 40.43 | 2.13 | 0.00 |
| I2 | 1 | 0.300 0.606 0.923 | 7 | 7.244 | -0.244 | 39.39 | 2.11 | -0.05 |
| I3 | 1 | 0.535 0.504 0.711 | 7 | 7.164 | -0.164 | 40.38 | 2.13 | 0.00 |
| I4 | 1 | 0.300 0.356 0.923 | 7 | 7.242 | -0.242 | 39.32 | 2.11 | -0.05 |
| I5 | 1 | 0.534 0.255 0.711 | 7 | 7.163 | -0.163 | 40.37 | 2.13 | 0.00 |
| I6 | 1 | 0.300 0.106 0.923 | 7 | 7.243 | -0.243 | 39.32 | 2.11 | -0.05 |
| I7 | 1 | 0.535 0.005 0.711 | 7 | 7.164 | -0.164 | 40.40 | 2.13 | 0.00 |
| I8 | 1 | 0.300 0.856 0.923 | 7 | 7.245 | -0.245 | 39.40 | 2.11 | -0.05 |
| Br1 | 1 | 0.472 0.745 0.281 | 7 | 7.499 | -0.499 | 36.76 | 2.06 | 0.00 |
| Br2 | 1 | 0.868 0.542 0.896 | 7 | 7.523 | -0.523 | 32.50 | 1.98 | -0.04 |
| Br3 | 1 | 0.100 0.959 0.112 | 7 | 7.518 | -0.518 | 32.64 | 1.98 | -0.04 |
| Br4 | 1 | 0.027 0.703 0.670 | 7 | 7.494 | -0.494 | 31.61 | 1.96 | -0.03 |
| Br5 | 1 | 0.959 0.800 0.319 | 7 | 7.510 | -0.510 | 31.64 | 1.96 | -0.02 |
| Br6 | 1 | 0.685 0.894 0.078 | 7 | 7.529 | -0.529 | 32.84 | 1.99 | -0.02 |
| Br7 | 1 | 0.763 0.653 0.503 | 7 | 7.527 | -0.527 | 33.65 | 2.00 | -0.04 |
| Br8 | 1 | 0.220 0.850 0.485 | 7 | 7.521 | -0.521 | 34.41 | 2.02 | -0.04 |
| Br9 | 1 | 0.471 0.495 0.281 | 7 | 7.499 | -0.499 | 36.76 | 2.06 | 0.00 |
| Br10 | 1 | 0.868 0.292 0.896 | 7 | 7.523 | -0.523 | 32.49 | 1.98 | -0.04 |
| Br11 | 1 | 0.100 0.709 0.111 | 7 | 7.518 | -0.518 | 32.65 | 1.98 | -0.04 |
| Br12 | 1 | 0.026 0.453 0.670 | 7 | 7.494 | -0.494 | 31.59 | 1.96 | -0.03 |
| Br13 | 1 | 0.959 0.550 0.319 | 7 | 7.510 | -0.510 | 31.63 | 1.96 | -0.02 |
| Br14 | 1 | 0.685 0.644 0.078 | 7 | 7.529 | -0.529 | 32.85 | 1.99 | -0.02 |
| Br15 | 1 | 0.763 0.403 0.503 | 7 | 7.527 | -0.527 | 33.64 | 2.00 | -0.04 |
| Br16 | 1 | 0.220 0.600 0.485 | 7 | 7.521 | -0.521 | 34.40 | 2.02 | -0.04 |
| Br17 | 1 | 0.471 0.245 0.281 | 7 | 7.499 | -0.499 | 36.76 | 2.06 | 0.00 |
| Br18 | 1 | 0.868 0.042 0.896 | 7 | 7.523 | -0.523 | 32.50 | 1.98 | -0.04 |
| Br19 | 1 | 0.100 0.459 0.112 | 7 | 7.518 | -0.518 | 32.63 | 1.98 | -0.04 |
| Br20 | 1 | 0.026 0.203 0.670 | 7 | 7.494 | -0.494 | 31.61 | 1.96 | -0.03 |
| Br21 | 1 | 0.959 0.300 0.319 | 7 | 7.510 | -0.510 | 31.62 | 1.96 | -0.02 |
| Br22 | 1 | 0.684 0.394 0.078 | 7 | 7.528 | -0.528 | 32.83 | 1.99 | -0.02 |
| Br23 | 1 | 0.763 0.153 0.503 | 7 | 7.527 | -0.527 | 33.64 | 2.00 | -0.04 |
| Br24 | 1 | 0.220 0.350 0.485 | 7 | 7.521 | -0.521 | 34.40 | 2.02 | -0.04 |
| Br25 | 1 | 0.471 0.995 0.281 | 7 | 7.499 | -0.499 | 36.76 | 2.06 | 0.00 |
| Br26 | 1 | 0.867 0.792 0.896 | 7 | 7.523 | -0.523 | 32.52 | 1.98 | -0.04 |
| Br27 | 1 | 0.100 0.209 0.112 | 7 | 7.518 | -0.518 | 32.63 | 1.98 | -0.04 |
| Br28 | 1 | 0.027 0.953 0.670 | 7 | 7.494 | -0.494 | 31.62 | 1.96 | -0.03 |
| Br29 | 1 | 0.959 0.050 0.319 | 7 | 7.510 | -0.510 | 31.63 | 1.96 | -0.02 |
| Br30 | 1 | 0.685 0.144 0.078 | 7 | 7.529 | -0.529 | 32.83 | 1.99 | -0.02 |
| Br31 | 1 | 0.764 0.903 0.504 | 7 | 7.527 | -0.527 | 33.66 | 2.00 | -0.04 |
| Br32 | 1 | 0.220 0.100 0.485 | 7 | 7.521 | -0.521 | 34.41 | 2.02 | -0.04 |

For an error bar the charges were found again in r²SCAN+U with lighter settings: 500 eV, a 2×1×1 mesh, a grid of 108×216×216 points and no rVV10.

```
* Integrated atomic properties
# Integrable properties 1 to 4
# Id   cp   ncp   Name  Z   mult     Volume            Pop             Lap          electrons
  1    1    1      Cr   24  --   6.96798867E+01  3.30372865E+01  1.71775097E+00  1.25094330E+01
  2    2    2      Cr   24  --   6.81825524E+01  2.27715526E+01 -1.29613252E+00  1.24627343E+01
  3    3    3      Cr   24  --   6.96784936E+01  3.23363695E+01  1.41060386E+00  1.25094009E+01
  4    4    4      Cr   24  --   6.81834493E+01  2.29476295E+01 -1.04492185E+00  1.24627822E+01
  5    5    5      Cr   24  --   6.96571179E+01  2.99715014E+01  9.74148988E-01  1.25094662E+01
  6    6    6      Cr   24  --   6.81903075E+01  2.29969417E+01 -9.33609158E-01  1.24627859E+01
  7    7    7      Cr   24  --   6.96582795E+01  3.11712301E+01  1.38147287E+00  1.25095382E+01
  8    8    8      Cr   24  --   6.81871151E+01  2.28433516E+01 -1.18372668E+00  1.24627596E+01
  9    9    9      Cu   29  --   1.00453431E+02  2.76104126E+01  7.75873245E-01  1.04930635E+01
  10   10   10     Cu   29  --   1.00347728E+02  2.82504988E+01  4.03145726E-01  1.04936786E+01
  11   11   11     Cu   29  --   1.00392392E+02  2.80349473E+01  5.12564321E-01  1.04935004E+01
  12   12   12     Cu   29  --   1.00471951E+02  2.74719551E+01  8.38807616E-01  1.04931801E+01
  13   13   13     Zn   30  --   9.12184936E+01  2.84458553E+01  3.92357513E-01  1.09887004E+01
  14   14   14     Zn   30  --   9.12036385E+01  2.83636265E+01  6.97093232E-01  1.09887538E+01
  15   15   15     Zn   30  --   9.12032205E+01  2.83130866E+01  6.96476152E-01  1.09888325E+01
  16   16   16     Zn   30  --   9.12075291E+01  2.83514241E+01  5.85820425E-01  1.09888083E+01
  17   17   17     Br   35  --   2.47814072E+02  3.47284747E+01  8.45995483E-02  7.50102139E+00
  18   18   18     Br   35  --   2.19738018E+02  3.41062594E+01 -3.51484798E+00  7.52637627E+00
  19   19   19     Br   35  --   2.20885058E+02  3.85211721E+01 -1.11869718E+00  7.52218907E+00
  20   20   20     Br   35  --   2.13438304E+02  3.93124672E+01  6.78045044E+00  7.49236108E+00
  21   21   21     Br   35  --   2.14119439E+02  3.40221015E+01  1.64595895E+00  7.51488840E+00
  22   22   22     Br   35  --   2.21527860E+02  3.85751671E+01 -3.47946239E+00  7.52826802E+00
  23   23   23     Br   35  --   2.26867731E+02  3.41888222E+01 -4.20839515E-01  7.52596994E+00
  24   24   24     Br   35  --   2.32050851E+02  3.41619294E+01 -1.77299589E-01  7.52021222E+00
  25   25   25     Br   35  --   2.47812148E+02  3.47179462E+01  8.91607658E-02  7.50099655E+00
  26   26   26     Br   35  --   2.19619668E+02  3.42423294E+01 -2.60047443E+00  7.52637580E+00
  27   27   27     Br   35  --   2.20937487E+02  3.85643739E+01 -7.87517081E-01  7.52211106E+00
  28   28   28     Br   35  --   2.13304916E+02  3.73237495E+01  2.42846177E+00  7.49262099E+00
  29   29   29     Br   35  --   2.14070783E+02  3.40185386E+01  1.69883170E+00  7.51474130E+00
  30   30   30     Br   35  --   2.21595658E+02  4.00215467E+01 -8.15022919E-01  7.52829856E+00
  31   31   31     Br   35  --   2.26782493E+02  3.41930688E+01 -4.91363292E-01  7.52591461E+00
  32   32   32     Br   35  --   2.32029894E+02  3.41459082E+01 -2.10066655E-01  7.52021993E+00
  33   33   33     Br   35  --   2.47787016E+02  3.46749615E+01  3.23640741E-02  7.50089706E+00
  34   34   34     Br   35  --   2.19699383E+02  3.42067710E+01 -3.44275130E+00  7.52639684E+00
  35   35   35     Br   35  --   2.20840521E+02  3.72560398E+01 -1.27312382E+00  7.52218331E+00
  36   36   36     Br   35  --   2.13434400E+02  3.67995851E+01  1.58755543E+00  7.49294623E+00
  37   37   37     Br   35  --   2.14033564E+02  3.40087854E+01  1.65247641E+00  7.51482164E+00
  38   38   38     Br   35  --   2.21468903E+02  3.97754809E+01 -1.26148902E+00  7.52802262E+00
  39   39   39     Br   35  --   2.26826655E+02  3.42040184E+01 -5.01677830E-01  7.52591651E+00
  40   40   40     Br   35  --   2.32047399E+02  3.41474211E+01 -2.51743461E-01  7.52023580E+00
  41   41   41     Br   35  --   2.47823072E+02  3.46825320E+01  9.27169391E-03  7.50099147E+00
  42   42   42     Br   35  --   2.19821239E+02  3.40776148E+01 -4.29607212E+00  7.52639246E+00
  43   43   43     Br   35  --   2.20781855E+02  3.69138721E+01 -1.99324220E+00  7.52226793E+00
  44   44   44     Br   35  --   2.13496384E+02  3.87132263E+01  5.68894385E+00  7.49258397E+00
  45   45   45     Br   35  --   2.14069522E+02  3.40126350E+01  1.62775528E+00  7.51490026E+00
  46   46   46     Br   35  --   2.21437514E+02  3.92965194E+01 -1.76086842E+00  7.52823278E+00
  47   47   47     Br   35  --   2.26903192E+02  3.42039976E+01 -4.22171154E-01  7.52595039E+00
  48   48   48     Br   35  --   2.32063254E+02  3.41666764E+01 -2.16399295E-01  7.52026074E+00
  49   49   49     I    53  --   2.73365792E+02  5.17003479E+01 -2.27226724E-01  7.18308908E+00
  50   50   50     I    53  --   2.65278454E+02  5.13381536E+01  2.74876721E-01  7.23273513E+00
  51   51   51     I    53  --   2.73042648E+02  5.13822421E+01 -5.23143079E-01  7.18193101E+00
  52   52   52     I    53  --   2.64780819E+02  5.12525296E+01 -1.83092612E-02  7.23092243E+00
  53   53   53     I    53  --   2.73005944E+02  5.12627858E+01 -4.43618134E-01  7.18177595E+00
  54   54   54     I    53  --   2.64778339E+02  5.11973561E+01  2.44518665E-01  7.23109906E+00
  55   55   55     I    53  --   2.73206834E+02  5.15615765E+01 -2.07930420E-01  7.18229193E+00
  56   56   56     I    53  --   2.65335484E+02  5.13564153E+01  6.82407283E-01  7.23317220E+00
------------------------------------------------------------------------------------------------
  Sum                            1.06558382E+04  1.99995307E+03 -2.26613173E-11  4.84000000E+02
```

critic2 took 25.8 s, reading the grids included, with 16 threads (AMD EPYC).

The error bar is the size of the change in each element's mean. It covers the settings, but neither the functional nor the choice of how to divide space.

| Element | First run (e) | Lighter settings (e) | ± |
| --- | --- | --- | --- |
| Zn | +1.007 | +1.011 | 0.004 |
| Cr | +1.509 | +1.514 | 0.005 |
| Cu | +0.502 | +0.507 | 0.004 |
| I | -0.204 | -0.207 | 0.003 |
| Br | -0.515 | -0.516 | 0.001 |

Hirshfeld's rule divides space otherwise. It shares the density at each point among the atoms in proportion to their free, neutral densities, and usually gives smaller charges. Here it was applied to the smooth valence density of the first run.

```
* Integrated atomic properties
# Integrable properties 1 to 4
# Id   cp   ncp   Name  Z   mult     Volume            Pop             Lap          electrons
  1    1    1      Cr   24  --   1.32799647E+02  2.46446725E+01  1.50278281E+00  1.36035066E+01
  2    2    2      Cr   24  --   1.32906020E+02  2.46768038E+01  1.62501973E+00  1.35871452E+01
  3    3    3      Cr   24  --   1.32794959E+02  2.32222212E+01  1.52097151E+00  1.36034748E+01
  4    4    4      Cr   24  --   1.32901100E+02  2.48714148E+01  1.62092873E+00  1.35871652E+01
  5    5    5      Cr   24  --   1.32718823E+02  2.41938855E+01  1.51997620E+00  1.36036046E+01
  6    6    6      Cr   24  --   1.32928685E+02  2.44540248E+01  1.62969280E+00  1.35871595E+01
  7    7    7      Cr   24  --   1.32725344E+02  2.30828552E+01  1.53125377E+00  1.36036379E+01
  8    8    8      Cr   24  --   1.32920683E+02  2.51359427E+01  1.62300883E+00  1.35871515E+01
  9    9    9      Cu   29  --   1.28774666E+02  2.87194136E+01 -3.35216282E-01  1.08331320E+01
  10   10   10     Cu   29  --   1.28577235E+02  2.78137144E+01 -3.30713405E-01  1.08333910E+01
  11   11   11     Cu   29  --   1.28633904E+02  2.78246350E+01 -3.29590347E-01  1.08333915E+01
  12   12   12     Cu   29  --   1.28792164E+02  2.91647573E+01 -3.36860870E-01  1.08330675E+01
  13   13   13     Zn   30  --   1.43206685E+02  2.87532857E+01  6.58541753E-01  1.16990337E+01
  14   14   14     Zn   30  --   1.43188884E+02  2.91083039E+01  6.56010784E-01  1.16991209E+01
  15   15   15     Zn   30  --   1.43170238E+02  2.86523491E+01  6.59044126E-01  1.16991189E+01
  16   16   16     Zn   30  --   1.43183212E+02  2.91055186E+01  6.55689308E-01  1.16991198E+01
  17   17   17     Br   35  --   2.19612155E+02  3.61397078E+01 -3.42572127E-01  7.13934156E+00
  18   18   18     Br   35  --   1.97192894E+02  3.51079001E+01 -5.81877852E-01  7.14224118E+00
  19   19   19     Br   35  --   1.99191523E+02  3.44919304E+01 -5.57062475E-01  7.13985559E+00
  20   20   20     Br   35  --   1.92071466E+02  3.41686681E+01 -3.42666987E-01  7.16576935E+00
  21   21   21     Br   35  --   1.91370914E+02  3.48285757E+01 -4.39435041E-01  7.15024327E+00
  22   22   22     Br   35  --   1.97397977E+02  3.37283959E+01 -4.64660776E-01  7.16322194E+00
  23   23   23     Br   35  --   2.04117127E+02  3.95168568E+01 -5.78617340E-01  7.14653182E+00
  24   24   24     Br   35  --   2.08991776E+02  3.38959290E+01 -5.48525623E-01  7.14028644E+00
  25   25   25     Br   35  --   2.19612717E+02  3.66361856E+01 -3.44456045E-01  7.13936038E+00
  26   26   26     Br   35  --   1.97109524E+02  5.07962373E+01 -6.48687152E-01  7.14231338E+00
  27   27   27     Br   35  --   1.99248303E+02  3.46203260E+01 -5.56594021E-01  7.13982704E+00
  28   28   28     Br   35  --   1.91934996E+02  3.42371553E+01 -3.43393774E-01  7.16579077E+00
  29   29   29     Br   35  --   1.91340028E+02  3.41242015E+01 -4.35770163E-01  7.15005419E+00
  30   30   30     Br   35  --   1.97466096E+02  3.38934735E+01 -4.67254891E-01  7.16333071E+00
  31   31   31     Br   35  --   2.04050157E+02  3.49197106E+01 -5.58830872E-01  7.14659590E+00
  32   32   32     Br   35  --   2.08971125E+02  3.49727632E+01 -5.53249371E-01  7.14025603E+00
  33   33   33     Br   35  --   2.19592874E+02  3.60288372E+01 -3.42390191E-01  7.13928240E+00
  34   34   34     Br   35  --   1.97169802E+02  3.45733327E+01 -5.78986304E-01  7.14229838E+00
  35   35   35     Br   35  --   1.99152164E+02  3.49138977E+01 -5.59242516E-01  7.13983719E+00
  36   36   36     Br   35  --   1.92029113E+02  3.39544949E+01 -3.43646809E-01  7.16592092E+00
  37   37   37     Br   35  --   1.91293754E+02  3.48510425E+01 -4.39962317E-01  7.15016409E+00
  38   38   38     Br   35  --   1.97362398E+02  3.37005231E+01 -4.64992326E-01  7.16292913E+00
  39   39   39     Br   35  --   2.04089987E+02  4.11714695E+01 -5.85581502E-01  7.14659569E+00
  40   40   40     Br   35  --   2.08986848E+02  3.38054529E+01 -5.49149885E-01  7.14028161E+00
  41   41   41     Br   35  --   2.19614955E+02  3.64182078E+01 -3.43566992E-01  7.13933490E+00
  42   42   42     Br   35  --   1.97259950E+02  4.55634204E+01 -6.25618812E-01  7.14223970E+00
  43   43   43     Br   35  --   1.99090452E+02  3.49189081E+01 -5.58473563E-01  7.13985338E+00
  44   44   44     Br   35  --   1.92106332E+02  3.47049150E+01 -3.43139897E-01  7.16570967E+00
  45   45   45     Br   35  --   1.91323199E+02  3.41614515E+01 -4.36000966E-01  7.15026931E+00
  46   46   46     Br   35  --   1.97313570E+02  3.38980920E+01 -4.67357191E-01  7.16309383E+00
  47   47   47     Br   35  --   2.04148306E+02  3.51052688E+01 -5.58674707E-01  7.14652227E+00
  48   48   48     Br   35  --   2.08998369E+02  3.47900043E+01 -5.52528629E-01  7.14031364E+00
  49   49   49     I    53  --   2.62572798E+02  5.13538278E+01  3.73908313E-01  7.04671202E+00
  50   50   50     I    53  --   2.54369810E+02  5.13341708E+01  3.69716185E-02  7.04365568E+00
  51   51   51     I    53  --   2.62321327E+02  5.25225985E+01  3.71928673E-01  7.04608657E+00
  52   52   52     I    53  --   2.53996186E+02  5.22619394E+01  4.08517760E-02  7.04276755E+00
  53   53   53     I    53  --   2.62287812E+02  5.13818019E+01  3.67529132E-01  7.04579251E+00
  54   54   54     I    53  --   2.53997560E+02  5.13346785E+01  3.98191586E-02  7.04293160E+00
  55   55   55     I    53  --   2.62450304E+02  5.20070860E+01  3.72160911E-01  7.04613525E+00
  56   56   56     I    53  --   2.54409254E+02  5.17905468E+01  3.92580873E-02  7.04403503E+00
------------------------------------------------------------------------------------------------
  Sum                            1.06558382E+04  1.98604778E+03  7.16146656E-11  4.84000003E+02
```

critic2 took 34.6 s, reading the grids included, with 16 threads (AMD EPYC).

| Element | Valence | Mean N | Hirshfeld charge (e) | Bader charge (e) |
| --- | --- | --- | --- | --- |
| Zn | 12 | 11.699 | +0.301 | +1.007 |
| Cr | 14 | 13.595 | +0.405 | +1.509 |
| Cu | 11 | 10.833 | +0.167 | +0.502 |
| I | 7 | 7.045 | -0.045 | -0.204 |
| Br | 7 | 7.148 | -0.148 | -0.515 |

The nominal charges are oxidation states that were assumed with the composition, and not calculated, so they need not be this structure's. Against them the mean Bader charges are Zn +1.01 for +2 (50%), Cr +1.51 for +3 (50%), Cu +0.50 for +2 (25%), I -0.20 for -1 (20%) and Br -0.52 for -1 (52%).

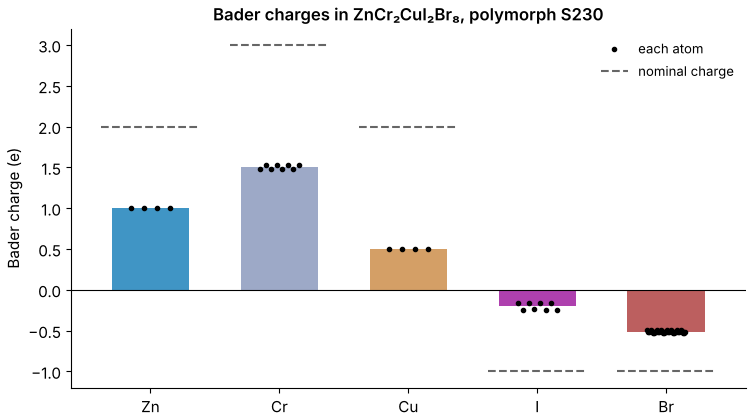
The Bader charge of each atom (dots) and each element's mean (bars), with the assumed nominal charges (dashed).

Neighbours are pairs with no third atom in the sphere that they span, and within 1.2 times either atom's nearest distance, with each distance scaled by the two covalent radii. A contact with under a fifth of the density of the densest one between the same elements is left out, as is one whose line dips twice. Along each pair's straight line the density of all electrons was interpolated, and its least value found. That lies close to the bond critical point of an unbent bond. It is low where closed shells touch, and higher where electrons are shared. Its place divides the distance into two radii.

| Pair | Distance (Å) | In the cell | Least density (e/Å³) | First radius (Å) | Second radius (Å) |
| --- | --- | --- | --- | --- | --- |
| Cu2–Br12 | 2.360 | 1 | 0.472 | 1.06 | 1.30 |
| Cu3–Br20 | 2.361 | 1 | 0.471 | 1.06 | 1.30 |
| Cu1–Br4 | 2.362 | 1 | 0.470 | 1.06 | 1.30 |
| Cu4–Br28 | 2.362 | 1 | 0.470 | 1.06 | 1.30 |
| Zn1–Br5 | 2.388 | 1 | 0.462 | 1.05 | 1.34 |
| Zn2–Br13 | 2.388 | 1 | 0.462 | 1.05 | 1.34 |
| Zn3–Br21 | 2.388 | 1 | 0.462 | 1.05 | 1.34 |
| Zn4–Br29 | 2.388 | 1 | 0.462 | 1.05 | 1.34 |
| Zn2–Br9 | 2.411 | 1 | 0.442 | 1.06 | 1.35 |
| Zn4–Br25 | 2.411 | 1 | 0.442 | 1.06 | 1.35 |
| Zn1–Br1 | 2.412 | 1 | 0.442 | 1.06 | 1.35 |
| Zn1–Br25 | 2.412 | 1 | 0.442 | 1.06 | 1.35 |
| Zn2–Br1 | 2.412 | 1 | 0.442 | 1.06 | 1.35 |
| Zn3–Br9 | 2.412 | 1 | 0.442 | 1.06 | 1.35 |
| Zn3–Br17 | 2.412 | 1 | 0.442 | 1.06 | 1.35 |
| Zn4–Br17 | 2.412 | 1 | 0.442 | 1.06 | 1.35 |
| Zn3–Br22 | 2.429 | 1 | 0.422 | 1.07 | 1.36 |
| Zn1–Br6 | 2.430 | 1 | 0.422 | 1.07 | 1.36 |
| Zn2–Br14 | 2.430 | 1 | 0.421 | 1.07 | 1.36 |
| Zn4–Br30 | 2.430 | 1 | 0.422 | 1.07 | 1.36 |
| Cu1–I1 | 2.508 | 1 | 0.451 | 1.10 | 1.40 |
| Cu1–I3 | 2.508 | 1 | 0.451 | 1.10 | 1.40 |
| Cu4–I7 | 2.508 | 1 | 0.451 | 1.10 | 1.40 |
| Cu2–I3 | 2.509 | 1 | 0.450 | 1.10 | 1.41 |
| Cu2–I5 | 2.509 | 1 | 0.450 | 1.10 | 1.41 |
| Cu3–I7 | 2.509 | 1 | 0.450 | 1.10 | 1.41 |
| Cu4–I1 | 2.509 | 1 | 0.451 | 1.10 | 1.41 |
| Cu3–I5 | 2.511 | 1 | 0.449 | 1.10 | 1.41 |
| Cu3–I6 | 2.614 | 1 | 0.364 | 1.12 | 1.49 |
| Cu2–I4 | 2.615 | 1 | 0.363 | 1.12 | 1.49 |
| Cu1–I2 | 2.620 | 1 | 0.360 | 1.13 | 1.49 |
| Cu4–I8 | 2.621 | 1 | 0.359 | 1.13 | 1.49 |
| Cr2–Br4 | 2.504 | 1 | 0.386 | 1.08 | 1.43 |
| Cr4–Br12 | 2.504 | 1 | 0.386 | 1.08 | 1.43 |
| Cr6–Br20 | 2.504 | 1 | 0.386 | 1.08 | 1.43 |
| Cr8–Br28 | 2.504 | 1 | 0.386 | 1.08 | 1.43 |
| Cr5–Br19 | 2.513 | 1 | 0.373 | 1.08 | 1.43 |
| Cr1–Br11 | 2.514 | 1 | 0.372 | 1.08 | 1.43 |
| Cr3–Br11 | 2.514 | 1 | 0.372 | 1.08 | 1.43 |
| Cr5–Br27 | 2.514 | 1 | 0.372 | 1.08 | 1.43 |
| Cr7–Br3 | 2.514 | 1 | 0.373 | 1.08 | 1.43 |
| Cr7–Br27 | 2.514 | 1 | 0.372 | 1.08 | 1.43 |
| Cr1–Br3 | 2.515 | 1 | 0.372 | 1.08 | 1.43 |
| Cr3–Br19 | 2.515 | 1 | 0.372 | 1.08 | 1.43 |
| Cr2–Br16 | 2.518 | 1 | 0.369 | 1.08 | 1.44 |
| Cr2–Br8 | 2.518 | 1 | 0.369 | 1.08 | 1.44 |
| Cr2–Br31 | 2.518 | 1 | 0.368 | 1.08 | 1.44 |
| Cr2–Br7 | 2.518 | 1 | 0.368 | 1.08 | 1.44 |
| Cr4–Br7 | 2.518 | 1 | 0.368 | 1.08 | 1.44 |
| Cr4–Br15 | 2.518 | 1 | 0.368 | 1.08 | 1.44 |
| Cr4–Br16 | 2.518 | 1 | 0.369 | 1.08 | 1.44 |
| Cr4–Br24 | 2.518 | 1 | 0.369 | 1.08 | 1.44 |
| Cr6–Br24 | 2.518 | 1 | 0.369 | 1.08 | 1.44 |
| Cr6–Br32 | 2.518 | 1 | 0.369 | 1.08 | 1.44 |
| Cr6–Br23 | 2.518 | 1 | 0.368 | 1.08 | 1.44 |
| Cr6–Br15 | 2.518 | 1 | 0.368 | 1.08 | 1.44 |
| Cr8–Br31 | 2.518 | 1 | 0.368 | 1.08 | 1.44 |
| Cr8–Br23 | 2.518 | 1 | 0.368 | 1.08 | 1.44 |
| Cr8–Br32 | 2.518 | 1 | 0.369 | 1.08 | 1.44 |
| Cr8–Br8 | 2.518 | 1 | 0.369 | 1.08 | 1.44 |
| Cr1–Br26 | 2.519 | 1 | 0.368 | 1.08 | 1.44 |
| Cr1–Br18 | 2.519 | 1 | 0.369 | 1.08 | 1.44 |
| Cr3–Br26 | 2.519 | 1 | 0.368 | 1.08 | 1.44 |
| Cr3–Br2 | 2.519 | 1 | 0.368 | 1.08 | 1.44 |
| Cr5–Br2 | 2.519 | 1 | 0.368 | 1.08 | 1.44 |
| Cr5–Br10 | 2.519 | 1 | 0.368 | 1.08 | 1.44 |
| Cr7–Br10 | 2.519 | 1 | 0.368 | 1.08 | 1.44 |
| Cr7–Br18 | 2.519 | 1 | 0.368 | 1.08 | 1.44 |
| Cr5–Br22 | 2.524 | 1 | 0.364 | 1.09 | 1.44 |
| Cr7–Br30 | 2.524 | 1 | 0.364 | 1.09 | 1.44 |
| Cr3–Br14 | 2.525 | 1 | 0.363 | 1.09 | 1.44 |
| Cr1–Br6 | 2.526 | 1 | 0.363 | 1.09 | 1.44 |
| Cr4–Br13 | 2.547 | 1 | 0.344 | 1.10 | 1.45 |
| Cr2–Br5 | 2.548 | 1 | 0.344 | 1.10 | 1.45 |
| Cr6–Br21 | 2.548 | 1 | 0.344 | 1.10 | 1.45 |
| Cr8–Br29 | 2.548 | 1 | 0.344 | 1.10 | 1.45 |
| Cr1–I8 | 2.743 | 1 | 0.323 | 1.15 | 1.59 |
| Cr3–I2 | 2.743 | 1 | 0.323 | 1.15 | 1.59 |
| Cr5–I4 | 2.744 | 1 | 0.322 | 1.13 | 1.62 |
| Cr7–I6 | 2.744 | 1 | 0.323 | 1.13 | 1.62 |

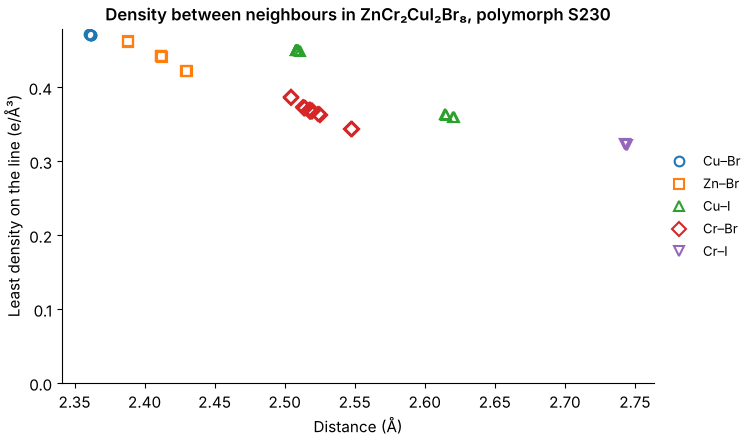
The least electron density on the straight line between each pair of neighbours, against their distance.

This is the density in e/Å³ along the densest contact of each pair of elements, against the share of the way from the first atom to the second.

| Share | Cu–Br, 2.36 Å | Zn–Br, 2.39 Å | Cu–I, 2.51 Å | Cr–Br, 2.50 Å | Cr–I, 2.74 Å |
| --- | --- | --- | --- | --- | --- |
| 0.15 | 26.8 | 27 | 21.7 | 12.4 | 10.6 |
| 0.20 | 10.3 | 9.55 | 7.7 | 6.26 | 4.61 |
| 0.25 | 3.81 | 3.37 | 2.76 | 2.65 | 1.77 |
| 0.30 | 1.56 | 1.36 | 1.17 | 1.13 | 0.741 |
| 0.35 | 0.791 | 0.707 | 0.65 | 0.575 | 0.408 |
| 0.40 | 0.531 | 0.499 | 0.481 | 0.406 | 0.326 |
| 0.45 | 0.472 | 0.463 | 0.453 | 0.392 | 0.337 |
| 0.50 | 0.523 | 0.516 | 0.499 | 0.452 | 0.392 |
| 0.55 | 0.651 | 0.64 | 0.601 | 0.569 | 0.489 |
| 0.60 | 0.854 | 0.834 | 0.77 | 0.752 | 0.64 |
| 0.65 | 1.14 | 1.11 | 1.07 | 1.01 | 0.873 |
| 0.70 | 1.57 | 1.51 | 1.78 | 1.39 | 1.32 |
| 0.75 | 2.57 | 2.45 | 4.1 | 2.12 | 2.68 |
| 0.80 | 6.8 | 6.41 | 11.8 | 5.09 | 7.9 |
| 0.85 | 27 | 25.6 | 30.1 | 20.8 | 24.1 |

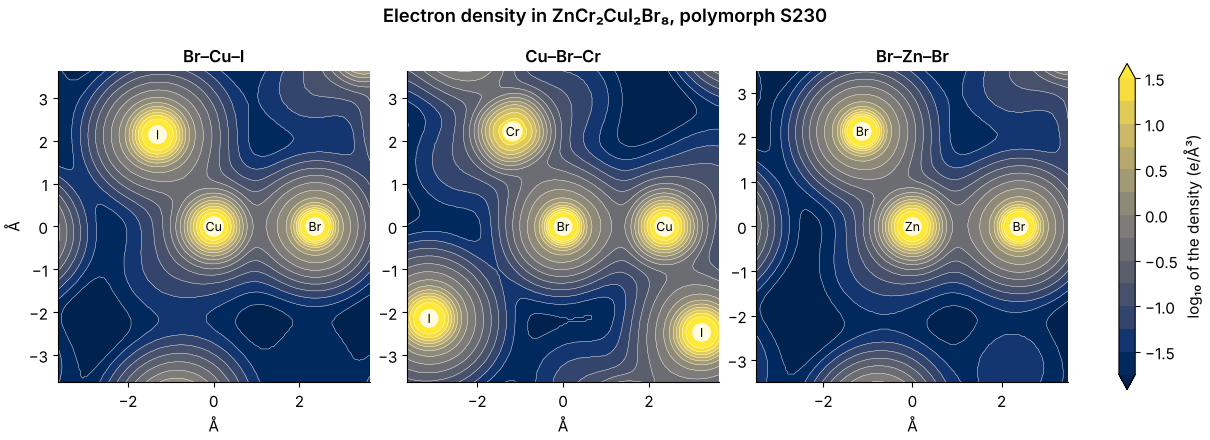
The density of all electrons in planes through Br–Cu–I, Cu–Br–Cr and Br–Zn–Br, with contours a quarter of a decade apart. Atoms within 0.35 Å of a plane are labelled.

The electron localisation function, ELF, is near 1 where electrons pair, 0.5 in a uniform gas, and near 0 between closed shells. It was found from the smooth valence orbitals, as the mean of the two spins', on a grid of 48×90×90 points, so it is only qualitative near a nucleus, and means nothing inside the cores. These are its values along the same lines.

| Share | Cu–Br | Zn–Br | Cu–I | Cr–Br | Cr–I |
| --- | --- | --- | --- | --- | --- |
| 0.25 | 0.14 | 0.09 | 0.14 | 0.54 | 0.46 |
| 0.30 | 0.18 | 0.16 | 0.18 | 0.31 | 0.20 |
| 0.35 | 0.16 | 0.18 | 0.17 | 0.12 | 0.11 |
| 0.40 | 0.15 | 0.20 | 0.23 | 0.14 | 0.22 |
| 0.45 | 0.26 | 0.33 | 0.42 | 0.35 | 0.52 |
| 0.50 | 0.52 | 0.58 | 0.64 | 0.63 | 0.77 |
| 0.55 | 0.73 | 0.77 | 0.77 | 0.81 | 0.86 |
| 0.60 | 0.83 | 0.84 | 0.83 | 0.86 | 0.89 |
| 0.65 | 0.86 | 0.86 | 0.84 | 0.87 | 0.88 |
| 0.70 | 0.86 | 0.85 | 0.82 | 0.86 | 0.86 |
| 0.75 | 0.82 | 0.81 | 0.77 | 0.83 | 0.82 |

| Pair | Mean ELF where the density is least |
| --- | --- |
| Cu–Br | 0.26 |
| Zn–Br | 0.28 |
| Cu–I | 0.34 |
| Cr–Br | 0.22 |
| Cr–I | 0.30 |

Its maxima above 0.6 that lie over 0.45 Å from every nucleus mark bonding pairs, lone pairs, or the closed outer shell of an anion or a cation. One this close to a heavy atom can lie inside its core. In a void with almost no density the function is unreliable. Those over 0.5 Å beyond the nearest atom's covalent radius aren't listed. This is the highest beside each site.

| Nearest site | ELF | Fractional position | Distance (Å) | Next nearest | Its distance (Å) |
| --- | --- | --- | --- | --- | --- |
| I7 | 0.93 | 0.542 0.022 0.644 | 0.96 | Cu3 | 2.89 |
| I3 | 0.93 | 0.625 0.478 0.767 | 1.02 | Cu2 | 2.94 |
| I5 | 0.93 | 0.542 0.267 0.644 | 0.96 | Cu3 | 2.88 |
| I1 | 0.93 | 0.562 0.767 0.644 | 0.99 | Cu1 | 2.99 |
| I4 | 0.93 | 0.396 0.333 0.967 | 0.93 | Br22 | 3.19 |
| I8 | 0.93 | 0.396 0.833 0.967 | 0.93 | Br6 | 3.19 |
| I2 | 0.93 | 0.396 0.578 0.967 | 0.93 | Br22 | 3.15 |
| I6 | 0.93 | 0.396 0.078 0.967 | 0.93 | Br6 | 3.15 |
| Br19 | 0.92 | 0.208 0.444 0.111 | 0.82 | Cr5 | 2.87 |
| Br3 | 0.92 | 0.208 0.944 0.111 | 0.82 | Cr1 | 2.87 |
| Br26 | 0.92 | 0.917 0.800 0.844 | 0.85 | Cr1 | 2.94 |
| Br11 | 0.92 | 0.208 0.700 0.111 | 0.82 | Cr1 | 2.84 |
| Br27 | 0.92 | 0.208 0.200 0.111 | 0.82 | Cr5 | 2.83 |
| Br10 | 0.92 | 0.917 0.300 0.844 | 0.85 | Cr5 | 2.94 |
| Br7 | 0.92 | 0.729 0.644 0.556 | 0.81 | Cr2 | 2.86 |
| Br23 | 0.92 | 0.729 0.144 0.556 | 0.81 | Cr6 | 2.86 |
| Br2 | 0.92 | 0.938 0.544 0.856 | 0.81 | Cr3 | 2.81 |
| Br18 | 0.92 | 0.938 0.044 0.856 | 0.80 | Cr7 | 2.81 |
| Br32 | 0.92 | 0.250 0.111 0.433 | 0.79 | Cr6 | 2.84 |
| Br16 | 0.92 | 0.250 0.611 0.433 | 0.79 | Cr2 | 2.84 |
| Br15 | 0.92 | 0.729 0.389 0.556 | 0.81 | Cr6 | 2.82 |
| Br31 | 0.92 | 0.729 0.889 0.556 | 0.81 | Cr2 | 2.82 |
| Br24 | 0.92 | 0.250 0.356 0.433 | 0.79 | Cr6 | 2.82 |
| Br8 | 0.92 | 0.250 0.856 0.433 | 0.79 | Cr2 | 2.82 |
| Br13 | 0.92 | 0.000 0.500 0.300 | 0.83 | Zn2 | 2.69 |
| Br29 | 0.92 | 0.000 0.000 0.300 | 0.83 | Zn4 | 2.69 |
| Br5 | 0.92 | 0.021 0.756 0.300 | 0.81 | Zn1 | 2.80 |
| Br21 | 0.92 | 0.021 0.256 0.300 | 0.81 | Zn3 | 2.81 |
| Br1 | 0.92 | 0.396 0.767 0.233 | 0.86 | Zn1 | 2.73 |
| Br17 | 0.92 | 0.396 0.267 0.233 | 0.86 | Zn3 | 2.72 |
| Br14 | 0.92 | 0.625 0.700 0.056 | 0.82 | Zn2 | 2.80 |
| Br30 | 0.92 | 0.625 0.200 0.056 | 0.82 | Zn4 | 2.80 |
| Br9 | 0.92 | 0.396 0.511 0.233 | 0.86 | Zn3 | 2.68 |
| Br25 | 0.92 | 0.396 0.011 0.233 | 0.86 | Zn1 | 2.68 |
| Br6 | 0.92 | 0.625 0.867 0.056 | 0.80 | Zn1 | 2.79 |
| Br22 | 0.92 | 0.625 0.367 0.056 | 0.80 | Zn3 | 2.79 |
| Br20 | 0.91 | 0.958 0.167 0.689 | 0.83 | Cu3 | 2.82 |
| Br4 | 0.91 | 0.958 0.667 0.689 | 0.84 | Cu1 | 2.83 |
| Br28 | 0.91 | 0.979 0.000 0.689 | 0.81 | Cu4 | 2.70 |
| Br12 | 0.91 | 0.958 0.500 0.689 | 0.86 | Cu2 | 2.83 |
| Cr8 | 0.78 | 0.938 0.011 0.478 | 0.48 | Br31 | 2.28 |
| Cr4 | 0.78 | 0.938 0.511 0.478 | 0.47 | Br15 | 2.28 |
| Cr7 | 0.78 | 0.042 0.111 0.022 | 0.51 | Br3 | 2.23 |
| Cr3 | 0.78 | 0.042 0.611 0.022 | 0.51 | Br19 | 2.23 |
| Cr2 | 0.78 | 0.938 0.767 0.478 | 0.48 | Br31 | 2.24 |
| Cr6 | 0.77 | 0.938 0.267 0.478 | 0.48 | Br15 | 2.24 |
| Cr5 | 0.77 | 0.042 0.367 0.022 | 0.51 | Br19 | 2.22 |
| Cr1 | 0.77 | 0.042 0.867 0.022 | 0.51 | Br3 | 2.22 |

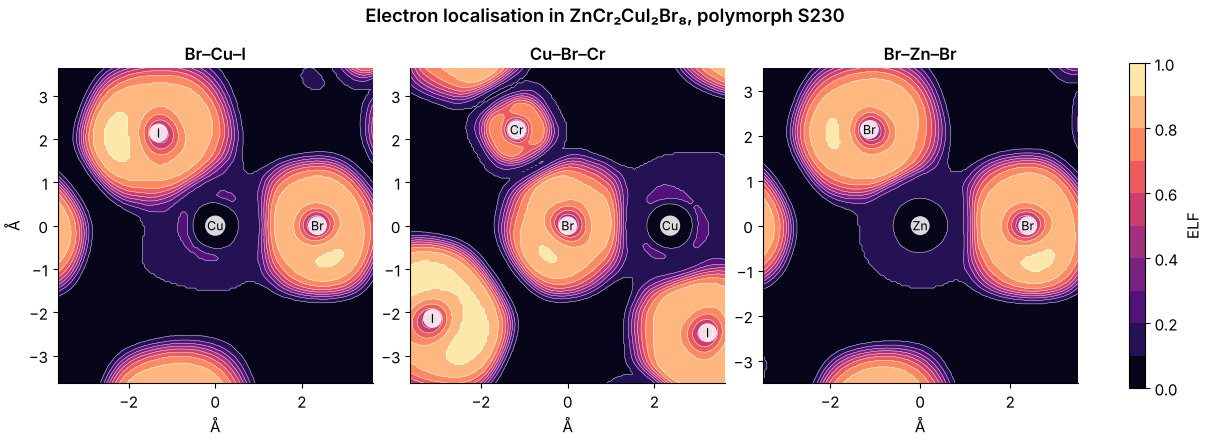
The electron localisation function of the valence electrons in planes through Br–Cu–I, Cu–Br–Cr and Br–Zn–Br. Atoms within 0.35 Å of a plane are labelled, and values inside their cores mean nothing. Any specks or ragged edges where the density is low are numerical noise.

VASP averages an electron's electrostatic energy in the smooth density over a small sphere round each nucleus. Between atoms of one element, a lower energy tends to bind the core electrons more tightly. It isn't a core level, which also feels exchange and correlation, and the true shape of the atom's own shells inside its sphere. So calculated core levels can split by more or less. These are VASP's values in eV, with the atoms in order of atomic number.

```
 average (electrostatic) potential at core
       1-102.2940       2-102.3388       3-102.2948       4-102.3390       5-102.2953
       6-102.3389       7-102.2943       8-102.3390       9 -62.3020      10 -62.3020
      11 -62.2999      12 -62.3016      13 -71.6638      14 -71.6636      15 -71.6650
      16 -71.6648      17 -68.0789      18 -68.3511      19 -68.3631      20 -67.9329
      21 -68.0618      22 -67.9596      23 -68.3008      24 -68.2701      25 -68.0795
      26 -68.3512      27 -68.3625      28 -67.9344      29 -68.0640      30 -67.9581
      31 -68.3007      32 -68.2709      33 -68.0809      34 -68.3507      35 -68.3643
      36 -67.9334      37 -68.0635      38 -67.9639      39 -68.3008      40 -68.2715
      41 -68.0799      42 -68.3501      43 -68.3651      44 -67.9337      45 -68.0623
      46 -67.9629      47 -68.3011      48 -68.2708      49 -98.6609      50 -98.6648
      51 -98.6659      52 -98.6719      53 -98.6678      54 -98.6705      55 -98.6656
      56 -98.6613
```

| Site | Energy at the core (eV) | Below the element's mean (eV) | Madelung potential of the Bader charges (V) | Of the nominal charges (V) |
| --- | --- | --- | --- | --- |
| Zn1 | -71.664 | 0.00 | -7.85 | -15.61 |
| Zn2 | -71.664 | 0.00 | -7.85 | -15.61 |
| Zn3 | -71.665 | 0.00 | -7.84 | -15.61 |
| Zn4 | -71.665 | 0.00 | -7.84 | -15.61 |
| Cr1 | -102.294 | -0.02 | -9.95 | -21.03 |
| Cr2 | -102.339 | +0.02 | -11.00 | -20.60 |
| Cr3 | -102.295 | -0.02 | -9.95 | -21.03 |
| Cr4 | -102.339 | +0.02 | -11.00 | -20.60 |
| Cr5 | -102.295 | -0.02 | -9.95 | -21.02 |
| Cr6 | -102.339 | +0.02 | -11.00 | -20.60 |
| Cr7 | -102.294 | -0.02 | -9.95 | -21.02 |
| Cr8 | -102.339 | +0.02 | -11.00 | -20.60 |
| Cu1 | -62.302 | 0.00 | -4.23 | -15.05 |
| Cu2 | -62.302 | 0.00 | -4.22 | -15.05 |
| Cu3 | -62.300 | 0.00 | -4.22 | -15.04 |
| Cu4 | -62.302 | 0.00 | -4.23 | -15.04 |
| I1 | -98.661 | -0.01 | +0.77 | +7.55 |
| I2 | -98.665 | 0.00 | +2.85 | +8.72 |
| I3 | -98.666 | 0.00 | +0.76 | +7.53 |
| I4 | -98.672 | +0.01 | +2.84 | +8.72 |
| I5 | -98.668 | 0.00 | +0.76 | +7.51 |
| I6 | -98.671 | 0.00 | +2.85 | +8.72 |
| I7 | -98.666 | 0.00 | +0.76 | +7.54 |
| I8 | -98.661 | 0.00 | +2.85 | +8.72 |
| Br1 | -68.079 | -0.09 | +4.09 | +8.17 |
| Br2 | -68.351 | +0.19 | +5.88 | +10.77 |
| Br3 | -68.363 | +0.20 | +5.98 | +11.01 |
| Br4 | -67.933 | -0.23 | +4.61 | +11.49 |
| Br5 | -68.062 | -0.10 | +5.43 | +10.95 |
| Br6 | -67.960 | -0.21 | +5.73 | +10.34 |
| Br7 | -68.301 | +0.14 | +5.75 | +11.31 |
| Br8 | -68.270 | +0.10 | +5.42 | +11.44 |
| Br9 | -68.079 | -0.09 | +4.09 | +8.16 |
| Br10 | -68.351 | +0.19 | +5.88 | +10.76 |
| Br11 | -68.362 | +0.20 | +5.98 | +11.01 |
| Br12 | -67.934 | -0.23 | +4.60 | +11.48 |
| Br13 | -68.064 | -0.10 | +5.43 | +10.95 |
| Br14 | -67.958 | -0.21 | +5.73 | +10.34 |
| Br15 | -68.301 | +0.14 | +5.75 | +11.30 |
| Br16 | -68.271 | +0.11 | +5.42 | +11.44 |
| Br17 | -68.081 | -0.08 | +4.09 | +8.17 |
| Br18 | -68.351 | +0.19 | +5.88 | +10.76 |
| Br19 | -68.364 | +0.20 | +5.98 | +11.01 |
| Br20 | -67.933 | -0.23 | +4.60 | +11.47 |
| Br21 | -68.064 | -0.10 | +5.43 | +10.95 |
| Br22 | -67.964 | -0.20 | +5.73 | +10.35 |
| Br23 | -68.301 | +0.14 | +5.75 | +11.30 |
| Br24 | -68.272 | +0.11 | +5.42 | +11.43 |
| Br25 | -68.080 | -0.09 | +4.09 | +8.17 |
| Br26 | -68.350 | +0.18 | +5.88 | +10.76 |
| Br27 | -68.365 | +0.20 | +5.99 | +11.01 |
| Br28 | -67.934 | -0.23 | +4.61 | +11.48 |
| Br29 | -68.062 | -0.10 | +5.43 | +10.95 |
| Br30 | -67.963 | -0.20 | +5.73 | +10.35 |
| Br31 | -68.301 | +0.14 | +5.75 | +11.31 |
| Br32 | -68.271 | +0.11 | +5.42 | +11.44 |

The Madelung potentials are Ewald sums over point charges at the other nuclei. A higher one binds electrons more tightly, but it leaves out the atom's own charge and the shapes of its neighbours, so it need not follow small shifts. Their energy, E = ½ Σ qV, is -2.31 eV per atom with the Bader charges and -10.28 with the nominal ones.

## Thermal expansion and heat capacity of polymorph S230

The phonons here are calculated in the learned interatomic potential that was used for the structure search.

A harmonic crystal doesn't expand. A real one does because its frequencies change with strain, so that straining it can lower the phonons' free energy at the cost of some elastic energy. Two routes are taken. The first expands to first order about the static structure, which gives every direction. The second finds the least of the free energy over several volumes, which also gives the bulk modulus against temperature, but it keeps the static shape of the cell at each volume. Neither includes the change of frequency that the phonons' own amplitudes bring.

### Polymorph S230

The structure (Cm, 56 atoms) was taken from DFT and relaxed again in the learned potential, since phonons need a structure at rest in the forces that are used. Its volume went from 28.197 to 27.701 Å³ per atom, a change of −1.8%, and the furthest that an atom moved within the cell was 0.187 Å. The conventional cell is then a = 15.034, b = 3.623 and c = 14.268 Å, with α = 90.0°, β = 93.6° and γ = 90.0°.

The force constants come from moving each of the 56 atoms of the primitive cell by ±0.02 Å along three axes, in a supercell of 1456 atoms whose shortest repeat is 36.3 Å. On a mesh of 10×6×6 wave vectors, which avoids Γ, the frequencies reach 9.30 THz and average 4.03 THz. The lowest is 0.11 THz, so none is imaginary.

The mesh's modes are spread as follows, per atom of the crystal. Each mode is divided among the elements by their shares of its kinetic energy.

| Frequency (THz) | All | Cr | Cu | Zn | Br | I |
| --- | --- | --- | --- | --- | --- | --- |
| 0.00 to 0.31 | 0.0105 | 0.0007 | 0.0005 | 0.0003 | 0.0039 | 0.0051 |
| 0.31 to 0.62 | 0.0438 | 0.0032 | 0.0024 | 0.0023 | 0.0210 | 0.0150 |
| 0.62 to 0.93 | 0.0715 | 0.0046 | 0.0081 | 0.0030 | 0.0324 | 0.0235 |
| 0.93 to 1.24 | 0.1389 | 0.0054 | 0.0183 | 0.0077 | 0.0481 | 0.0594 |
| 1.24 to 1.55 | 0.1988 | 0.0058 | 0.0264 | 0.0125 | 0.0761 | 0.0780 |
| 1.55 to 1.86 | 0.1660 | 0.0054 | 0.0185 | 0.0115 | 0.0880 | 0.0426 |
| 1.86 to 2.17 | 0.1562 | 0.0045 | 0.0057 | 0.0178 | 0.1131 | 0.0150 |
| 2.17 to 2.48 | 0.1287 | 0.0077 | 0.0069 | 0.0082 | 0.0856 | 0.0203 |
| 2.48 to 2.79 | 0.1962 | 0.0109 | 0.0064 | 0.0152 | 0.1460 | 0.0178 |
| 2.79 to 3.10 | 0.1872 | 0.0073 | 0.0048 | 0.0116 | 0.1427 | 0.0208 |
| 3.10 to 3.41 | 0.1151 | 0.0070 | 0.0055 | 0.0025 | 0.0783 | 0.0218 |
| 3.41 to 3.72 | 0.1291 | 0.0060 | 0.0037 | 0.0016 | 0.0976 | 0.0202 |
| 3.72 to 4.03 | 0.1250 | 0.0070 | 0.0026 | 0.0018 | 0.0940 | 0.0196 |
| 4.03 to 4.34 | 0.1376 | 0.0047 | 0.0067 | 0.0008 | 0.1110 | 0.0144 |
| 4.34 to 4.65 | 0.1578 | 0.0012 | 0.0095 | 0.0003 | 0.1317 | 0.0151 |
| 4.65 to 4.96 | 0.0555 | 0.0002 | 0.0122 | 0.0001 | 0.0342 | 0.0088 |
| 4.96 to 5.27 | 0.1630 | 0.0012 | 0.0224 | 0.0018 | 0.1212 | 0.0163 |
| 5.27 to 5.58 | 0.0870 | 0.0015 | 0.0111 | 0.0015 | 0.0645 | 0.0085 |
| 5.58 to 5.89 | 0.0335 | 0.0006 | 0.0002 | 0.0081 | 0.0244 | 0.0003 |
| 5.89 to 6.20 | 0.0531 | 0.0005 | 0.0000 | 0.0225 | 0.0300 | 0.0001 |
| 6.20 to 6.51 | 0.0384 | 0.0007 | 0.0001 | 0.0178 | 0.0197 | 0.0001 |
| 6.51 to 6.82 | 0.0749 | 0.0017 | 0.0225 | 0.0201 | 0.0284 | 0.0021 |
| 6.82 to 7.13 | 0.0684 | 0.0117 | 0.0187 | 0.0128 | 0.0231 | 0.0020 |
| 7.13 to 7.44 | 0.1429 | 0.0835 | 0.0008 | 0.0214 | 0.0357 | 0.0015 |
| 7.44 to 7.75 | 0.0526 | 0.0340 | 0.0002 | 0.0059 | 0.0122 | 0.0002 |
| 7.75 to 8.06 | 0.0737 | 0.0556 | 0.0001 | 0.0028 | 0.0152 | 0.0001 |
| 8.06 to 8.37 | 0.0578 | 0.0443 | 0.0001 | 0.0016 | 0.0118 | 0.0000 |
| 8.37 to 8.68 | 0.0410 | 0.0330 | 0.0000 | 0.0004 | 0.0076 | 0.0000 |
| 8.68 to 8.99 | 0.0663 | 0.0558 | 0.0000 | 0.0001 | 0.0103 | 0.0000 |
| 8.99 to 9.30 | 0.0297 | 0.0230 | 0.0000 | 0.0002 | 0.0064 | 0.0000 |

#### Heat capacity and entropy

With x = hν/kT, a mode adds k·x²eˣ/(eˣ − 1)² to the heat capacity, k[x/(eˣ − 1) − ln(1 − e⁻ˣ)] to the entropy, and hν/2 + kT ln(1 − e⁻ˣ) to the free energy. These are averaged over the mesh, and given per atom. The mean square frequency is 21.62 THz², which corresponds to a Debye temperature of (h/k)·√(5⟨ν²⟩/3) = 288 K.

| T (K) | Free energy (meV) | Energy (meV) | Entropy (k) | Cv (k) | Cv (J/(g K)) |
| --- | --- | --- | --- | --- | --- |
| 0 | 25.00 | 25.00 | 0.0000 | 0.0000 | 0.0000 |
| 30 | 24.63 | 25.71 | 0.4157 | 0.7177 | 0.0742 |
| 40 | 24.17 | 26.46 | 0.6648 | 1.0240 | 0.1059 |
| 50 | 23.48 | 27.46 | 0.9232 | 1.2957 | 0.1340 |
| 75 | 20.81 | 30.86 | 1.5550 | 1.8219 | 0.1884 |
| 100 | 16.82 | 35.18 | 2.1304 | 2.1699 | 0.2243 |
| 125 | 11.67 | 40.12 | 2.6408 | 2.3971 | 0.2478 |
| 150 | 5.49 | 45.46 | 3.0920 | 2.5479 | 0.2634 |
| 200 | −9.53 | 56.86 | 3.8520 | 2.7237 | 0.2816 |
| 250 | −27.50 | 68.81 | 4.4707 | 2.8157 | 0.2911 |
| 300 | −47.91 | 81.07 | 4.9892 | 2.8691 | 0.2966 |
| 350 | −70.39 | 93.51 | 5.4342 | 2.9024 | 0.3001 |
| 400 | −94.66 | 106.06 | 5.8233 | 2.9246 | 0.3023 |
| 450 | −120.51 | 118.70 | 6.1687 | 2.9400 | 0.3039 |
| 500 | −147.77 | 131.39 | 6.4790 | 2.9512 | 0.3051 |
| 600 | −205.99 | 156.89 | 7.0185 | 2.9659 | 0.3066 |
| 700 | −268.50 | 182.49 | 7.4764 | 2.9749 | 0.3075 |
| 800 | −334.68 | 208.15 | 7.8741 | 2.9807 | 0.3081 |
| 900 | −404.07 | 233.86 | 8.2254 | 2.9847 | 0.3086 |
| 1000 | −476.33 | 259.59 | 8.5400 | 2.9876 | 0.3089 |

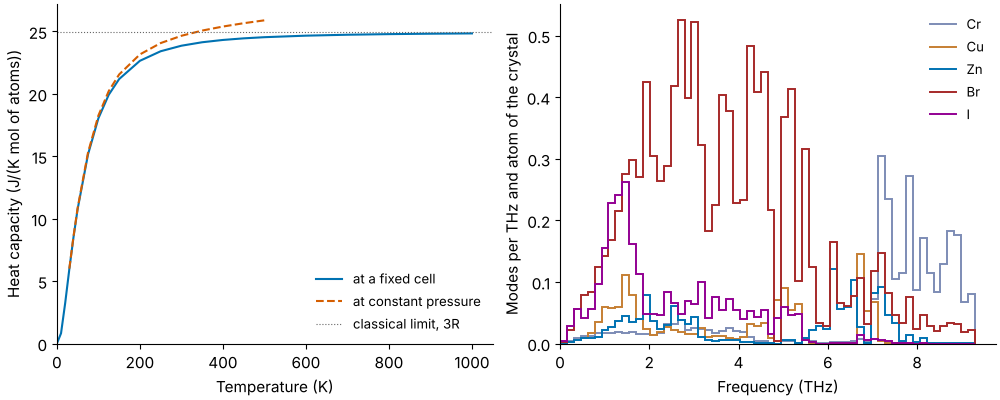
The lattice's heat capacity in S230 (left), and the density of the phonons from which it comes, divided among the elements by their shares of each mode's kinetic energy (right). The curve at constant pressure ends before the strain from warming passes 1.7% in the mean or 3% in one direction.

#### Stiffness

The cell was strained by ±0.6% in each of the six Voigt directions, with shears as engineering strains, and its atoms were relaxed each time. x, y and z are the Cartesian axes in which the conventional cell's unit vectors are a = (0.972, −0.236, −0.001), b = (0.236, 0.972, 0.000), c = (−0.060, 0.015, 0.998). Stresses are in GPa, and positive in tension.

| Strain | xx | yy | zz | yz | xz | xy | Energy (meV/atom) | Largest shift (Å) |
| --- | --- | --- | --- | --- | --- | --- | --- | --- |
| +xx | 0.124 | 0.061 | 0.084 | −0.003 | 0.003 | 0.005 | 0.068 | 0.022 |
| −xx | −0.137 | −0.065 | −0.092 | 0.003 | −0.003 | −0.004 | 0.073 | 0.021 |
| +yy | 0.062 | 0.353 | 0.068 | 0.003 | −0.006 | 0.054 | 0.187 | 0.010 |
| −yy | −0.065 | −0.365 | −0.071 | −0.004 | 0.006 | −0.056 | 0.191 | 0.010 |
| +zz | 0.084 | 0.066 | 0.190 | 0.000 | 0.000 | −0.005 | 0.100 | 0.028 |
| −zz | −0.092 | −0.072 | −0.207 | 0.000 | 0.002 | 0.005 | 0.106 | 0.026 |
| +yz | −0.003 | 0.003 | −0.002 | 0.046 | −0.002 | −0.003 | 0.027 | 0.017 |
| −yz | 0.003 | −0.004 | −0.002 | −0.047 | 0.004 | 0.003 | 0.027 | 0.016 |
| +xz | 0.002 | −0.007 | −0.002 | −0.003 | 0.059 | −0.004 | 0.033 | 0.017 |
| −xz | −0.005 | 0.005 | −0.001 | 0.003 | −0.058 | 0.003 | 0.033 | 0.017 |
| +xy | 0.004 | 0.055 | −0.006 | −0.003 | −0.004 | 0.055 | 0.029 | 0.012 |
| −xy | −0.005 | −0.056 | 0.004 | 0.003 | 0.003 | −0.054 | 0.031 | 0.012 |

Each column of the stiffness is the difference between two such stresses over 0.012. So C₁₁ = (0.124 − (−0.137))/0.012 = 21.7 GPa. Making the matrix symmetric and giving it the relaxed structure's symmetry changes no entry by more than 0.1 GPa.

| C (GPa) | xx | yy | zz | yz | xz | xy |
| --- | --- | --- | --- | --- | --- | --- |
| xx | 21.7 | 10.5 | 14.7 | −0.5 | 0.6 | 0.7 |
| yy | 10.5 | 59.8 | 11.5 | 0.6 | −1.0 | 9.2 |
| zz | 14.7 | 11.5 | 33.0 | 0.0 | −0.1 | −0.8 |
| yz | −0.5 | 0.6 | 0.0 | 7.8 | −0.5 | −0.5 |
| xz | 0.6 | −1.0 | −0.1 | −0.5 | 9.7 | −0.6 |
| xy | 0.7 | 9.2 | −0.8 | −0.5 | −0.6 | 9.1 |

Its least eigenvalue is 6.7 GPa, so it resists every strain. Its inverse is the compliance S, and one over the sum of S's upper left nine entries is the static bulk modulus under even pressure, 18.0 GPa.

#### Grüneisen parameters

The force constants were calculated again in each of the twelve strained cells. A mode with eigenvector e and angular frequency ω then has γᵢ = −⟨e|∂D/∂εᵢ|e⟩/(2ω²) = −∂ln ω/∂εᵢ, where D is the dynamical matrix, and its volume parameter is the mean of γ along x, y and z. The optical modes at Γ are these. Modes within 0.005 THz share their mean. No separate long-range electric term is added to the phonons, so the splitting of longitudinal from transverse optical modes is missing at Γ and rough near it.

| Mode | THz | Mostly | γ xx | γ yy | γ zz | γ volume |
| --- | --- | --- | --- | --- | --- | --- |
| 4 | 0.41 | I 74% | 5.77 | −12.50 | 12.73 | 2.00 |
| 5 | 0.70 | Br 72% | −1.02 | 1.33 | 5.32 | 1.88 |
| 6 | 0.76 | I 54% | 5.06 | −0.94 | 7.15 | 3.76 |
| 7 | 0.84 | I 43% | 1.41 | −4.24 | 3.54 | 0.24 |
| 8 | 0.85 | I 43% | 0.65 | −3.08 | 2.45 | 0.00 |
| 9 | 0.90 | Br 51% | 1.93 | 0.50 | 3.18 | 1.87 |
| 10 | 0.92 | Br 31% | 0.61 | 0.26 | 1.00 | 0.62 |
| 11 | 1.01 | I 40% | 1.35 | 0.34 | 1.73 | 1.14 |
| 12 | 1.02 | I 40% | 0.84 | 0.87 | 1.27 | 0.99 |
| 13 | 1.12 | I 71% | 1.79 | −0.08 | 1.53 | 1.08 |
| 14 | 1.13 | Br 56% | 1.81 | 1.36 | 2.26 | 1.81 |
| 15 | 1.16 | Br 34% | 0.30 | 0.38 | 0.75 | 0.48 |
| 16 | 1.25 | Br 48% | 0.19 | 0.45 | 1.32 | 0.65 |
| 17 | 1.27 | Br 49% | 0.00 | 0.83 | 1.18 | 0.67 |
| 18 | 1.31 | I 54% | 1.80 | 0.70 | 1.98 | 1.49 |
| 19 | 1.32 | Br 45% | 2.57 | 1.10 | 1.75 | 1.80 |
| 20 | 1.34 | I 55% | 1.77 | 1.14 | 1.52 | 1.48 |
| 21 | 1.37 | I 60% | 0.68 | 0.54 | 0.96 | 0.73 |
| 22 | 1.44 | I 50% | 1.41 | 1.09 | 1.92 | 1.47 |
| 23 | 1.46 | I 55% | 1.42 | 0.90 | 1.79 | 1.37 |
| 24 | 1.50 | I 41% | 1.49 | 0.65 | 2.29 | 1.48 |
| 25 | 1.54 | I 46% | 1.20 | 0.55 | 1.89 | 1.21 |
| 26 | 1.55 | Br 49% | 0.92 | 0.20 | 0.96 | 0.69 |
| 27 | 1.57 | Br 69% | 1.65 | 1.09 | 2.91 | 1.88 |
| 28 | 1.58 | Br 78% | 1.55 | −0.08 | 1.55 | 1.01 |
| 29 | 1.61 | Br 37% | 1.06 | 0.62 | 1.41 | 1.03 |
| 30 | 1.63 | Br 45% | 1.05 | 0.73 | 1.14 | 0.98 |
| 31 | 1.64 | Br 50% | 1.23 | 1.05 | 1.25 | 1.17 |
| 32 | 1.73 | Br 44% | 1.38 | 1.11 | 0.52 | 1.00 |
| 33 | 1.76 | Br 60% | 1.41 | 1.18 | 1.33 | 1.31 |
| 34 | 1.79 | Br 54% | 0.94 | 0.55 | 0.79 | 0.76 |
| 35 | 1.80 | Br 52% | 0.96 | 0.35 | 1.03 | 0.78 |
| 36 | 1.90 | Br 46% | 0.73 | 0.68 | 0.56 | 0.65 |
| 37 | 1.91 | Br 95% | −0.36 | −0.02 | 0.61 | 0.07 |
| 38 | 1.92 | Br 79% | 1.03 | 0.86 | 0.90 | 0.93 |
| 39 | 1.96 | Br 71% | 0.81 | 0.58 | 0.67 | 0.69 |
| 40 | 2.02 | Br 54% | 0.17 | 1.58 | 0.26 | 0.67 |
| 41 | 2.08 | Br 91% | 1.33 | 0.57 | 0.87 | 0.92 |
| 42 | 2.12 | Br 65% | −0.27 | 3.33 | −0.75 | 0.77 |
| 43 | 2.17 | Br 59% | 2.90 | 1.34 | 3.77 | 2.67 |
| 44 | 2.23 | Br 76% | 0.78 | 2.05 | 0.83 | 1.22 |
| 45 | 2.24 | Br 72% | 0.81 | 1.59 | 1.41 | 1.27 |
| 46 | 2.27 | Br 95% | 0.61 | 3.24 | 0.43 | 1.43 |
| 47 | 2.36 | Br 81% | 0.41 | 2.52 | 0.83 | 1.25 |
| 48 | 2.36 | Br 85% | 0.16 | 2.53 | 0.53 | 1.07 |
| 49 | 2.39 | Br 73% | 0.05 | 0.32 | 0.30 | 0.22 |
| 50 | 2.40 | Br 53% | 1.65 | 1.12 | 2.09 | 1.62 |
| 51 | 2.46 | Br 62% | 0.74 | 1.18 | 0.91 | 0.95 |
| 52 | 2.48 | Br 62% | 0.72 | 1.13 | 0.94 | 0.93 |
| 53 | 2.49 | Br 69% | 0.63 | 1.10 | 0.70 | 0.81 |
| 54 | 2.55 | Br 63% | 0.65 | 1.14 | 0.58 | 0.79 |
| 55 | 2.55 | Br 64% | 0.64 | 1.30 | 0.65 | 0.86 |
| 56 | 2.57 | Br 92% | −0.08 | −0.03 | 0.47 | 0.12 |
| 57 | 2.59 | Br 64% | 0.56 | 1.19 | 0.37 | 0.71 |
| 58 | 2.60 | Br 68% | 0.61 | 0.94 | 0.53 | 0.69 |
| 59 | 2.69 | Br 84% | 0.50 | 1.16 | 0.50 | 0.72 |
| 60 | 2.70 | Br 79% | 0.47 | 1.16 | 0.75 | 0.79 |
| 61 | 2.72 | Br 74% | 0.36 | 0.75 | 0.92 | 0.68 |
| 62 | 2.73 | Br 75% | 0.34 | 1.08 | 0.68 | 0.70 |
| 63 | 2.74 | Br 70% | 0.34 | 1.08 | 0.68 | 0.70 |
| 64 | 2.80 | Br 92% | 0.40 | 0.70 | 0.57 | 0.56 |
| 65 | 2.88 | Br 74% | 0.85 | 1.27 | 0.97 | 1.03 |
| 66 | 2.90 | Br 64% | 0.30 | 2.12 | 0.35 | 0.92 |
| 67 | 2.91 | Br 74% | 0.31 | 1.57 | 0.33 | 0.74 |
| 68 | 2.95 | Br 76% | 1.14 | 0.57 | 1.37 | 1.03 |
| 69 | 2.97 | Br 98% | 0.63 | 0.66 | 0.82 | 0.70 |
| 70 | 3.00 | Br 80% | 0.46 | 0.79 | 0.69 | 0.65 |
| 71 | 3.00 | Br 79% | 0.46 | 0.79 | 0.69 | 0.65 |
| 72 | 3.09 | Br 56% | 1.84 | 0.40 | 2.22 | 1.49 |
| 73 | 3.15 | Br 95% | 0.09 | 3.12 | 0.00 | 1.07 |
| 74 | 3.19 | Br 56% | 1.14 | 0.60 | 1.14 | 0.96 |
| 75 | 3.22 | Br 49% | 1.52 | 0.41 | 1.42 | 1.12 |
| 76 | 3.25 | Br 56% | 0.86 | 0.67 | 1.02 | 0.85 |
| 77 | 3.40 | Br 71% | 0.69 | 1.02 | 0.89 | 0.87 |
| 78 | 3.41 | Br 67% | 0.38 | 1.39 | 0.50 | 0.76 |
| 79 | 3.44 | Br 73% | 0.48 | 0.86 | 0.66 | 0.67 |
| 80 | 3.50 | Br 88% | 0.17 | 1.14 | 0.29 | 0.54 |
| 81 | 3.50 | Br 88% | 0.17 | 1.14 | 0.29 | 0.54 |
| 82 | 3.53 | Br 72% | 0.77 | 1.11 | 0.97 | 0.95 |
| 83 | 3.55 | Br 74% | 0.78 | 1.19 | 0.94 | 0.97 |
| 84 | 3.60 | Br 64% | 0.73 | 0.96 | 0.89 | 0.86 |
| 85 | 3.62 | Br 74% | 0.72 | 1.04 | 0.94 | 0.90 |
| 86 | 3.67 | Br 87% | 0.56 | 0.55 | 1.02 | 0.71 |
| 87 | 3.70 | Br 82% | 0.68 | 0.61 | 1.13 | 0.81 |
| 88 | 3.72 | Br 97% | 0.27 | 2.00 | 0.39 | 0.89 |
| 89 | 3.76 | Br 63% | 0.92 | 0.37 | 1.21 | 0.83 |
| 90 | 3.83 | Br 68% | 0.83 | 0.39 | 1.15 | 0.79 |
| 91 | 3.85 | Br 85% | 0.57 | 0.49 | 0.98 | 0.68 |
| 92 | 3.89 | Br 62% | 0.91 | 0.13 | 1.27 | 0.77 |
| 93 | 3.94 | Br 77% | 0.70 | 0.30 | 0.98 | 0.66 |
| 94 | 4.03 | Br 48% | 0.75 | 0.39 | 1.00 | 0.72 |
| 95 | 4.18 | Br 91% | 0.14 | −0.19 | 0.24 | 0.06 |
| 96 | 4.19 | Br 100% | 0.25 | 0.96 | 0.20 | 0.47 |
| 97 | 4.20 | Br 79% | 0.57 | 0.31 | 1.09 | 0.66 |
| 98 | 4.23 | Br 85% | 0.32 | 0.05 | 0.92 | 0.43 |
| 99 | 4.25 | Br 72% | 1.06 | 0.43 | 1.24 | 0.91 |
| 100 | 4.28 | Br 83% | 0.61 | 0.80 | 1.02 | 0.81 |
| 101 | 4.29 | Br 84% | 0.57 | 0.80 | 0.97 | 0.78 |
| 102 | 4.40 | Br 84% | 0.89 | 0.62 | 1.41 | 0.97 |
| 103 | 4.44 | Br 99% | 0.29 | 1.57 | 0.22 | 0.69 |
| 104 | 4.47 | Br 69% | 0.70 | 0.29 | 0.82 | 0.60 |
| 105 | 4.47 | Br 67% | 0.70 | 0.29 | 0.82 | 0.60 |
| 106 | 4.52 | Br 96% | 0.38 | 1.70 | 0.76 | 0.95 |
| 107 | 4.59 | Br 79% | 0.49 | 1.41 | 0.36 | 0.75 |
| 108 | 4.59 | Br 95% | 0.49 | 1.41 | 0.36 | 0.75 |
| 109 | 4.60 | Br 75% | 0.49 | 1.41 | 0.36 | 0.75 |
| 110 | 4.69 | Br 97% | 0.28 | 1.75 | 0.70 | 0.91 |
| 111 | 4.70 | Br 99% | 0.22 | 1.75 | 0.66 | 0.88 |
| 112 | 4.71 | Br 54% | 1.11 | 0.46 | 0.70 | 0.76 |
| 113 | 4.95 | Cu 62% | 0.94 | −0.93 | 0.80 | 0.27 |
| 114 | 5.03 | Br 86% | 0.43 | 0.57 | 0.45 | 0.48 |
| 115 | 5.04 | Br 79% | 0.43 | 0.57 | 0.45 | 0.48 |
| 116 | 5.05 | Br 87% | 0.34 | 1.16 | 0.43 | 0.64 |
| 117 | 5.10 | Cu 38% | 0.83 | −0.08 | 0.63 | 0.46 |
| 118 | 5.11 | Cu 41% | 0.75 | −0.08 | 0.55 | 0.41 |
| 119 | 5.15 | Br 83% | 0.31 | 0.61 | 0.51 | 0.47 |
| 120 | 5.15 | Br 88% | 0.31 | 0.61 | 0.51 | 0.47 |
| 121 | 5.19 | Br 90% | 0.33 | 0.96 | 0.38 | 0.56 |
| 122 | 5.19 | Br 96% | 0.33 | 0.96 | 0.38 | 0.56 |
| 123 | 5.28 | Cu 56% | 0.71 | −0.09 | 0.27 | 0.30 |
| 124 | 5.31 | Br 97% | 0.20 | 0.71 | 0.50 | 0.47 |
| 125 | 5.48 | Br 91% | 0.38 | 0.57 | 0.57 | 0.51 |
| 126 | 5.48 | Br 91% | 0.38 | 0.57 | 0.57 | 0.51 |
| 127 | 5.54 | Br 92% | 0.35 | 0.60 | 0.62 | 0.52 |
| 128 | 5.64 | Br 90% | 0.40 | 0.46 | 0.73 | 0.53 |
| 129 | 5.66 | Br 50% | 0.46 | 0.24 | 0.27 | 0.33 |
| 130 | 6.10 | Br 58% | 0.56 | 0.56 | 0.70 | 0.61 |
| 131 | 6.12 | Br 56% | 0.55 | 0.57 | 0.71 | 0.61 |
| 132 | 6.20 | Br 59% | 0.45 | 0.56 | 0.49 | 0.50 |
| 133 | 6.38 | Br 52% | 0.49 | 0.44 | 0.51 | 0.48 |
| 134 | 6.52 | Zn 53% | 0.45 | 0.54 | 0.31 | 0.43 |
| 135 | 6.55 | Zn 48% | 0.36 | 0.50 | 0.22 | 0.36 |
| 136 | 6.63 | Zn 59% | 0.27 | 0.62 | 0.10 | 0.33 |
| 137 | 6.72 | Cu 57% | 0.90 | 0.88 | 0.77 | 0.85 |
| 138 | 6.79 | Cu 59% | 0.63 | 0.85 | 0.49 | 0.66 |
| 139 | 6.83 | Cu 57% | 0.59 | 0.82 | 0.44 | 0.62 |
| 140 | 6.98 | Cu 53% | −0.03 | 0.82 | −0.32 | 0.16 |
| 141 | 7.03 | Cr 42% | 0.46 | 0.73 | 0.51 | 0.57 |
| 142 | 7.11 | Zn 40% | 0.44 | 0.92 | 0.59 | 0.65 |
| 143 | 7.12 | Zn 53% | 0.43 | 0.95 | 0.56 | 0.65 |
| 144 | 7.17 | Cr 75% | 0.18 | 1.48 | 0.09 | 0.58 |
| 145 | 7.19 | Cr 78% | 0.14 | 1.94 | −0.04 | 0.68 |
| 146 | 7.21 | Br 40% | 0.38 | 1.21 | 0.54 | 0.71 |
| 147 | 7.23 | Cr 71% | 0.54 | 0.06 | 0.48 | 0.36 |
| 148 | 7.23 | Cr 74% | 0.54 | 0.06 | 0.48 | 0.36 |
| 149 | 7.31 | Cr 63% | 0.45 | 0.51 | 0.54 | 0.50 |
| 150 | 7.34 | Cr 77% | 0.14 | 2.01 | 0.38 | 0.84 |
| 151 | 7.37 | Cr 70% | 0.31 | 0.66 | 0.43 | 0.47 |
| 152 | 7.54 | Zn 42% | 0.36 | 0.58 | 0.32 | 0.42 |
| 153 | 7.79 | Cr 74% | 0.38 | 0.19 | 1.28 | 0.62 |
| 154 | 7.81 | Cr 76% | 0.34 | 0.33 | 1.15 | 0.61 |
| 155 | 7.84 | Cr 73% | 0.34 | 0.24 | 1.24 | 0.61 |
| 156 | 8.09 | Cr 76% | 0.36 | 0.26 | 1.18 | 0.60 |
| 157 | 8.14 | Cr 79% | 0.10 | 1.34 | 0.36 | 0.60 |
| 158 | 8.16 | Cr 79% | 0.04 | 1.37 | 0.22 | 0.54 |
| 159 | 8.20 | Cr 79% | 0.13 | 1.07 | 0.18 | 0.46 |
| 160 | 8.20 | Cr 79% | 0.13 | 1.07 | 0.18 | 0.46 |
| 161 | 8.42 | Cr 81% | 0.08 | 1.43 | 0.24 | 0.58 |
| 162 | 8.45 | Cr 81% | 0.02 | 1.37 | 0.10 | 0.50 |
| 163 | 8.52 | Cr 80% | 0.11 | 1.19 | 0.01 | 0.44 |
| 164 | 8.53 | Cr 80% | 0.07 | 1.18 | 0.04 | 0.43 |
| 165 | 8.85 | Cr 89% | 0.10 | 1.25 | −0.07 | 0.43 |
| 166 | 8.88 | Cr 87% | −0.02 | 1.24 | 0.19 | 0.47 |
| 167 | 9.19 | Cr 77% | 0.02 | 1.36 | 0.18 | 0.52 |
| 168 | 9.20 | Cr 78% | 0.05 | 1.23 | −0.07 | 0.40 |

Over the whole mesh, with the branches numbered by frequency at each wave vector:

| Branch | Range (THz) | Mean γ | Its standard deviation | Heat capacity at 300 K (k) | Mostly |
| --- | --- | --- | --- | --- | --- |
| 1 | 0.11 to 0.42 | 21.59 | 24.56 | 1.000 | I 50% |
| 2 | 0.17 to 0.58 | 3.27 | 1.87 | 1.000 | Br 49% |
| 3 | 0.24 to 0.76 | 3.22 | 1.15 | 0.999 | Br 51% |
| 4 | 0.39 to 0.85 | 2.88 | 1.17 | 0.999 | Br 50% |
| 5 | 0.55 to 0.93 | 2.47 | 0.73 | 0.999 | Br 50% |
| 6 | 0.73 to 0.99 | 2.51 | 1.01 | 0.998 | Br 42% |
| 7 | 0.79 to 1.08 | 1.45 | 0.89 | 0.998 | Br 39% |
| 8 | 0.84 to 1.10 | 1.47 | 1.06 | 0.998 | I 39% |
| 9 | 0.86 to 1.13 | 1.35 | 0.92 | 0.998 | I 42% |
| 10 | 0.91 to 1.15 | 1.44 | 0.85 | 0.998 | I 40% |
| 11 | 0.96 to 1.19 | 1.45 | 0.80 | 0.997 | I 43% |
| 12 | 1.01 to 1.21 | 1.29 | 0.57 | 0.997 | I 51% |
| 13 | 1.04 to 1.24 | 1.44 | 0.55 | 0.997 | I 44% |
| 14 | 1.11 to 1.27 | 1.43 | 0.41 | 0.997 | I 48% |
| 15 | 1.14 to 1.29 | 1.36 | 0.40 | 0.997 | Br 39% |
| 16 | 1.19 to 1.33 | 1.35 | 0.40 | 0.997 | Br 43% |
| 17 | 1.24 to 1.38 | 1.38 | 0.33 | 0.996 | I 42% |
| 18 | 1.28 to 1.39 | 1.39 | 0.26 | 0.996 | I 44% |
| 19 | 1.31 to 1.41 | 1.37 | 0.27 | 0.996 | I 41% |
| 20 | 1.32 to 1.42 | 1.28 | 0.29 | 0.996 | I 43% |
| 21 | 1.37 to 1.46 | 1.16 | 0.31 | 0.996 | I 46% |
| 22 | 1.39 to 1.49 | 1.24 | 0.35 | 0.996 | Br 38% |
| 23 | 1.43 to 1.52 | 1.18 | 0.47 | 0.995 | I 38% |
| 24 | 1.47 to 1.54 | 1.26 | 0.44 | 0.995 | Br 38% |
| 25 | 1.49 to 1.55 | 1.09 | 0.38 | 0.995 | Br 43% |
| 26 | 1.52 to 1.57 | 1.05 | 0.36 | 0.995 | Br 45% |
| 27 | 1.54 to 1.59 | 1.02 | 0.28 | 0.995 | Br 46% |
| 28 | 1.55 to 1.63 | 1.38 | 0.25 | 0.995 | Br 54% |
| 29 | 1.57 to 1.65 | 1.39 | 0.21 | 0.994 | Br 50% |
| 30 | 1.61 to 1.67 | 1.23 | 0.24 | 0.994 | Br 48% |
| 31 | 1.65 to 1.73 | 1.13 | 0.34 | 0.994 | Br 48% |
| 32 | 1.67 to 1.76 | 0.98 | 0.20 | 0.994 | Br 49% |
| 33 | 1.71 to 1.80 | 0.98 | 0.23 | 0.993 | Br 52% |
| 34 | 1.74 to 1.85 | 1.10 | 0.21 | 0.993 | Br 61% |
| 35 | 1.78 to 1.88 | 0.99 | 0.21 | 0.993 | Br 63% |
| 36 | 1.80 to 1.91 | 0.84 | 0.14 | 0.993 | Br 72% |
| 37 | 1.82 to 1.92 | 0.76 | 0.28 | 0.992 | Br 70% |
| 38 | 1.86 to 1.95 | 0.81 | 0.35 | 0.992 | Br 73% |
| 39 | 1.90 to 1.97 | 0.88 | 0.22 | 0.992 | Br 66% |
| 40 | 1.91 to 2.04 | 0.63 | 0.20 | 0.992 | Br 74% |
| 41 | 1.98 to 2.08 | 1.03 | 0.24 | 0.991 | Br 72% |
| 42 | 2.00 to 2.12 | 0.92 | 0.16 | 0.991 | Br 76% |
| 43 | 2.07 to 2.15 | 1.45 | 0.32 | 0.991 | Br 70% |
| 44 | 2.09 to 2.22 | 1.13 | 0.62 | 0.990 | Br 70% |
| 45 | 2.11 to 2.27 | 1.33 | 0.20 | 0.990 | Br 78% |
| 46 | 2.17 to 2.30 | 1.34 | 0.16 | 0.989 | Br 71% |
| 47 | 2.19 to 2.34 | 1.11 | 0.32 | 0.989 | Br 72% |
| 48 | 2.30 to 2.40 | 1.19 | 0.26 | 0.988 | Br 65% |
| 49 | 2.35 to 2.43 | 1.21 | 0.38 | 0.988 | Br 56% |
| 50 | 2.39 to 2.49 | 1.00 | 0.26 | 0.987 | Br 61% |
| 51 | 2.40 to 2.52 | 0.96 | 0.25 | 0.987 | Br 66% |
| 52 | 2.43 to 2.54 | 0.89 | 0.30 | 0.987 | Br 68% |
| 53 | 2.47 to 2.58 | 0.93 | 0.16 | 0.987 | Br 68% |
| 54 | 2.51 to 2.60 | 0.95 | 0.18 | 0.986 | Br 68% |
| 55 | 2.57 to 2.63 | 0.56 | 0.34 | 0.986 | Br 77% |
| 56 | 2.58 to 2.64 | 0.78 | 0.17 | 0.986 | Br 69% |
| 57 | 2.60 to 2.71 | 0.75 | 0.22 | 0.985 | Br 75% |
| 58 | 2.62 to 2.75 | 0.76 | 0.18 | 0.985 | Br 78% |
| 59 | 2.64 to 2.76 | 0.81 | 0.12 | 0.985 | Br 76% |
| 60 | 2.68 to 2.78 | 0.72 | 0.15 | 0.984 | Br 79% |
| 61 | 2.72 to 2.80 | 0.72 | 0.14 | 0.984 | Br 79% |
| 62 | 2.73 to 2.82 | 0.71 | 0.18 | 0.984 | Br 79% |
| 63 | 2.76 to 2.84 | 0.72 | 0.14 | 0.983 | Br 77% |
| 64 | 2.80 to 2.86 | 0.75 | 0.12 | 0.983 | Br 77% |
| 65 | 2.83 to 2.89 | 0.84 | 0.09 | 0.983 | Br 73% |
| 66 | 2.87 to 2.96 | 0.80 | 0.12 | 0.982 | Br 68% |
| 67 | 2.89 to 2.97 | 0.84 | 0.14 | 0.982 | Br 77% |
| 68 | 2.94 to 2.98 | 0.76 | 0.13 | 0.982 | Br 86% |
| 69 | 2.94 to 2.99 | 0.73 | 0.12 | 0.981 | Br 86% |
| 70 | 2.96 to 3.01 | 0.72 | 0.09 | 0.981 | Br 80% |
| 71 | 3.00 to 3.05 | 0.71 | 0.10 | 0.981 | Br 77% |
| 72 | 3.03 to 3.09 | 1.17 | 0.27 | 0.980 | Br 64% |
| 73 | 3.05 to 3.15 | 0.97 | 0.11 | 0.980 | Br 85% |
| 74 | 3.08 to 3.19 | 1.02 | 0.16 | 0.979 | Br 68% |
| 75 | 3.14 to 3.22 | 0.84 | 0.27 | 0.979 | Br 68% |
| 76 | 3.18 to 3.26 | 0.88 | 0.13 | 0.978 | Br 61% |
| 77 | 3.19 to 3.34 | 0.90 | 0.15 | 0.978 | Br 61% |
| 78 | 3.24 to 3.39 | 0.81 | 0.24 | 0.977 | Br 69% |
| 79 | 3.31 to 3.42 | 0.81 | 0.06 | 0.976 | Br 68% |
| 80 | 3.37 to 3.49 | 0.92 | 0.06 | 0.975 | Br 68% |
| 81 | 3.45 to 3.54 | 0.98 | 0.08 | 0.974 | Br 73% |
| 82 | 3.54 to 3.57 | 1.02 | 0.20 | 0.973 | Br 62% |
| 83 | 3.55 to 3.59 | 0.88 | 0.12 | 0.973 | Br 70% |
| 84 | 3.59 to 3.65 | 0.70 | 0.08 | 0.972 | Br 86% |
| 85 | 3.62 to 3.70 | 0.77 | 0.05 | 0.972 | Br 83% |
| 86 | 3.65 to 3.73 | 0.78 | 0.07 | 0.972 | Br 84% |
| 87 | 3.66 to 3.78 | 0.69 | 0.06 | 0.971 | Br 82% |
| 88 | 3.71 to 3.80 | 0.81 | 0.07 | 0.970 | Br 81% |
| 89 | 3.72 to 3.83 | 0.74 | 0.13 | 0.970 | Br 77% |
| 90 | 3.80 to 3.90 | 0.69 | 0.07 | 0.969 | Br 77% |
| 91 | 3.82 to 3.93 | 0.72 | 0.11 | 0.969 | Br 72% |
| 92 | 3.87 to 3.95 | 0.67 | 0.08 | 0.968 | Br 71% |
| 93 | 3.92 to 3.99 | 0.57 | 0.05 | 0.967 | Br 77% |
| 94 | 4.02 to 4.04 | 0.65 | 0.10 | 0.966 | Br 58% |
| 95 | 4.06 to 4.18 | 0.43 | 0.12 | 0.965 | Br 82% |
| 96 | 4.10 to 4.19 | 0.33 | 0.12 | 0.964 | Br 84% |
| 97 | 4.17 to 4.22 | 0.62 | 0.11 | 0.963 | Br 79% |
| 98 | 4.19 to 4.26 | 0.61 | 0.17 | 0.963 | Br 83% |
| 99 | 4.21 to 4.30 | 0.66 | 0.15 | 0.962 | Br 83% |
| 100 | 4.24 to 4.34 | 0.79 | 0.10 | 0.962 | Br 82% |
| 101 | 4.29 to 4.37 | 0.80 | 0.08 | 0.961 | Br 86% |
| 102 | 4.31 to 4.40 | 0.82 | 0.15 | 0.960 | Br 86% |
| 103 | 4.39 to 4.45 | 0.71 | 0.10 | 0.959 | Br 88% |
| 104 | 4.43 to 4.46 | 0.64 | 0.03 | 0.959 | Br 81% |
| 105 | 4.46 to 4.50 | 0.70 | 0.05 | 0.958 | Br 78% |
| 106 | 4.47 to 4.55 | 0.85 | 0.08 | 0.958 | Br 89% |
| 107 | 4.54 to 4.60 | 0.72 | 0.06 | 0.957 | Br 84% |
| 108 | 4.56 to 4.63 | 0.77 | 0.07 | 0.956 | Br 70% |
| 109 | 4.60 to 4.64 | 0.71 | 0.07 | 0.956 | Br 84% |
| 110 | 4.61 to 4.67 | 0.75 | 0.08 | 0.955 | Br 86% |
| 111 | 4.64 to 4.71 | 0.81 | 0.08 | 0.955 | Br 83% |
| 112 | 4.71 to 4.74 | 0.89 | 0.01 | 0.954 | Br 98% |
| 113 | 4.92 to 4.95 | 0.31 | 0.02 | 0.950 | Cu 61% |
| 114 | 4.99 to 5.03 | 0.35 | 0.16 | 0.948 | Br 46% |
| 115 | 5.01 to 5.04 | 0.50 | 0.12 | 0.948 | Br 70% |
| 116 | 5.03 to 5.06 | 0.60 | 0.06 | 0.947 | Br 88% |
| 117 | 5.07 to 5.12 | 0.44 | 0.05 | 0.946 | Br 81% |
| 118 | 5.08 to 5.13 | 0.48 | 0.07 | 0.946 | Br 71% |
| 119 | 5.12 to 5.17 | 0.44 | 0.05 | 0.945 | Br 81% |
| 120 | 5.15 to 5.17 | 0.53 | 0.08 | 0.945 | Br 80% |
| 121 | 5.16 to 5.20 | 0.51 | 0.07 | 0.945 | Br 57% |
| 122 | 5.19 to 5.24 | 0.52 | 0.10 | 0.944 | Br 92% |
| 123 | 5.26 to 5.29 | 0.32 | 0.07 | 0.943 | Cu 41% |
| 124 | 5.28 to 5.33 | 0.40 | 0.10 | 0.942 | Br 71% |
| 125 | 5.46 to 5.50 | 0.49 | 0.01 | 0.938 | Br 91% |
| 126 | 5.48 to 5.52 | 0.50 | 0.01 | 0.938 | Br 91% |
| 127 | 5.51 to 5.56 | 0.50 | 0.01 | 0.937 | Br 92% |
| 128 | 5.58 to 5.65 | 0.52 | 0.01 | 0.935 | Br 91% |
| 129 | 5.67 to 5.90 | 0.38 | 0.05 | 0.932 | Br 52% |
| 130 | 6.01 to 6.10 | 0.56 | 0.05 | 0.925 | Br 56% |
| 131 | 6.10 to 6.12 | 0.59 | 0.01 | 0.924 | Br 57% |
| 132 | 6.17 to 6.20 | 0.51 | 0.01 | 0.922 | Br 58% |
| 133 | 6.27 to 6.43 | 0.46 | 0.01 | 0.919 | Br 52% |
| 134 | 6.33 to 6.50 | 0.39 | 0.02 | 0.917 | Br 49% |
| 135 | 6.55 to 6.61 | 0.41 | 0.01 | 0.912 | Zn 55% |
| 136 | 6.63 to 6.68 | 0.33 | 0.01 | 0.911 | Zn 56% |
| 137 | 6.72 to 6.74 | 0.84 | 0.01 | 0.909 | Cu 56% |
| 138 | 6.79 to 6.82 | 0.66 | 0.01 | 0.907 | Cu 58% |
| 139 | 6.81 to 6.85 | 0.65 | 0.01 | 0.906 | Cu 57% |
| 140 | 6.98 to 7.01 | 0.17 | 0.03 | 0.902 | Cu 54% |
| 141 | 7.03 to 7.05 | 0.61 | 0.05 | 0.901 | Br 35% |
| 142 | 7.08 to 7.12 | 0.60 | 0.05 | 0.899 | Zn 37% |
| 143 | 7.13 to 7.20 | 0.63 | 0.06 | 0.897 | Cr 35% |
| 144 | 7.18 to 7.23 | 0.54 | 0.06 | 0.897 | Cr 64% |
| 145 | 7.20 to 7.23 | 0.56 | 0.09 | 0.896 | Cr 54% |
| 146 | 7.21 to 7.31 | 0.58 | 0.06 | 0.895 | Cr 55% |
| 147 | 7.22 to 7.34 | 0.51 | 0.06 | 0.894 | Cr 63% |
| 148 | 7.23 to 7.39 | 0.47 | 0.06 | 0.893 | Cr 56% |
| 149 | 7.31 to 7.42 | 0.55 | 0.04 | 0.892 | Cr 64% |
| 150 | 7.35 to 7.47 | 0.61 | 0.13 | 0.891 | Cr 76% |
| 151 | 7.36 to 7.49 | 0.54 | 0.11 | 0.890 | Cr 71% |
| 152 | 7.54 to 7.62 | 0.56 | 0.06 | 0.886 | Cr 47% |
| 153 | 7.63 to 7.78 | 0.58 | 0.03 | 0.883 | Cr 75% |
| 154 | 7.65 to 7.82 | 0.63 | 0.03 | 0.881 | Cr 75% |
| 155 | 7.80 to 7.86 | 0.61 | 0.01 | 0.879 | Cr 74% |
| 156 | 7.83 to 8.03 | 0.60 | 0.02 | 0.876 | Cr 77% |
| 157 | 7.88 to 8.10 | 0.56 | 0.03 | 0.875 | Cr 75% |
| 158 | 7.89 to 8.16 | 0.56 | 0.04 | 0.873 | Cr 75% |
| 159 | 8.03 to 8.28 | 0.55 | 0.03 | 0.869 | Cr 76% |
| 160 | 8.06 to 8.32 | 0.50 | 0.05 | 0.867 | Cr 77% |
| 161 | 8.31 to 8.69 | 0.55 | 0.04 | 0.859 | Cr 81% |
| 162 | 8.40 to 8.75 | 0.47 | 0.05 | 0.857 | Cr 81% |
| 163 | 8.45 to 8.76 | 0.51 | 0.06 | 0.856 | Cr 81% |
| 164 | 8.50 to 8.81 | 0.45 | 0.05 | 0.854 | Cr 83% |
| 165 | 8.80 to 8.85 | 0.42 | 0.00 | 0.849 | Cr 86% |
| 166 | 8.84 to 8.89 | 0.45 | 0.02 | 0.848 | Cr 85% |
| 167 | 8.97 to 9.18 | 0.50 | 0.02 | 0.841 | Cr 77% |
| 168 | 8.99 to 9.30 | 0.42 | 0.01 | 0.839 | Cr 78% |

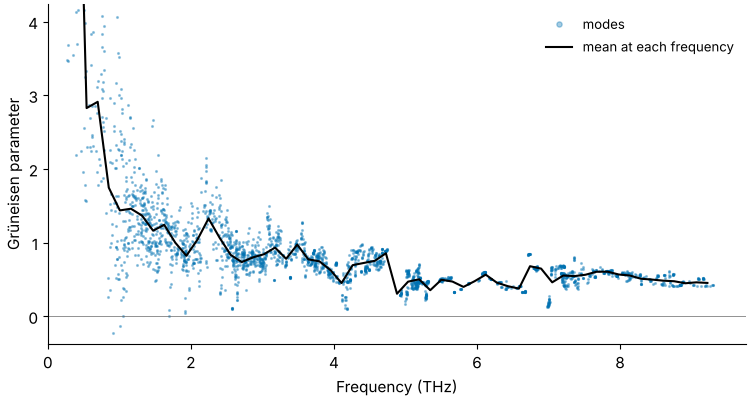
The volume Grüneisen parameters of 2,500 modes of S230 picked at random from the mesh, of which 19 lie outside the plot. A positive one softens as the crystal swells. Modes with a negative one hold 0.1% of the heat capacity at 300 K.

#### Expansion to first order

Warming at a fixed cell builds up a thermal pressure, positive in compression, whose slope with temperature is Σ c·γᵢ/V over the modes, where c is a mode's heat capacity. Letting the cell yield turns that into α = S·Σ c·γ/V. At 300 K, Cv = 2.8691 k per atom and V = 27.701 Å³ per atom, so Cv/V = 1.4300 MPa/K.

| Direction | γ, weighted by heat capacity | Thermal pressure's slope (MPa/K) | α (10⁻⁶/K) |
| --- | --- | --- | --- |
| xx | 1.124 | 1.608 | 51.94 |
| yy | 0.522 | 0.746 | 0.86 |
| zz | 1.348 | 1.928 | 34.20 |
| yz | 0.011 | 0.015 | 2.12 |
| xz | −0.083 | −0.119 | −16.29 |
| xy | −0.166 | −0.237 | −28.69 |

The first three add up to a volume coefficient of 87.0×10⁻⁶/K, and the shears are engineering strains. The tensor's principal values are −2.9, 31.5, 58.4×10⁻⁶/K. Zero-point motion alone swells the static cell by 0.48% in volume. The heat capacity at constant pressure adds T·V·α·C·α, which is 0.0956 k per atom at 300 K.

| T (K) | γ = αBV/Cv | α along a (10⁻⁶/K) | along b | along c | α volume | Volume over the static one (%) | Cp (J/(K mol of atoms)) |
| --- | --- | --- | --- | --- | --- | --- | --- |
| 30 | 2.428 | 40.75 | −13.37 | 21.85 | 48.24 | 0.571 | 6.003 |
| 40 | 1.965 | 44.33 | −12.02 | 24.42 | 55.70 | 0.623 | 8.572 |
| 50 | 1.715 | 46.89 | −10.78 | 26.44 | 61.50 | 0.682 | 10.855 |
| 75 | 1.412 | 50.81 | −8.33 | 29.85 | 71.24 | 0.849 | 15.298 |
| 100 | 1.280 | 52.81 | −6.62 | 31.81 | 76.89 | 1.035 | 18.263 |
| 125 | 1.211 | 53.90 | −5.45 | 33.00 | 80.34 | 1.232 | 20.226 |
| 150 | 1.170 | 54.54 | −4.65 | 33.75 | 82.53 | 1.435 | 21.553 |
| 200 | 1.127 | 55.20 | −3.69 | 34.60 | 85.01 | 1.855 | 23.158 |
| 250 | 1.107 | 55.52 | −3.18 | 35.04 | 86.28 | 2.283 | 24.066 |
| 300 | 1.095 | 55.70 | −2.88 | 35.29 | 87.00 | 2.717 | 24.650 |
| 350 | 1.088 | 55.80 | −2.69 | 35.44 | 87.45 | 3.153 | 25.067 |
| 400 | 1.084 | 55.87 | −2.56 | 35.54 | 87.75 | 3.591 | 25.390 |
| 450 | 1.081 | 55.92 | −2.47 | 35.61 | 87.96 | 4.030 | 25.657 |
| 500 | 1.078 | 55.95 | −2.41 | 35.67 | 88.11 | 4.471 | 25.888 |

Under 30 K the mesh is too coarse for the few modes that count. By 600 K the strain from warming has passed 1.7% in the mean or 3% in one direction, and a theory of first order gives no value.

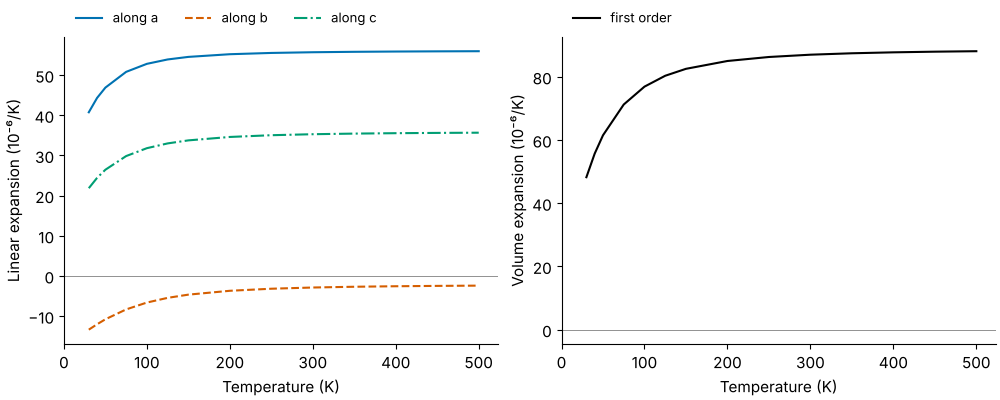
The coefficients of thermal expansion of S230, along the conventional cell's axes to first order (left) and of its volume (right). The first-order curves end before the strain from warming passes 1.7% in the mean or 3% in one direction.

#### The quasi-harmonic approximation over volume

At each of these volumes the cell's shape and the atoms were relaxed in the static potential, and the phonons were calculated again. Energies are in meV per atom, the static one being measured from the static minimum.

| Change (%) | Volume (Å³/atom) | Static energy | Static pressure (GPa) | Lowest mode (THz) | Mean (THz) | Phonons' free energy at 0 K | 300 K | 600 K | 900 K | In the fit |
| --- | --- | --- | --- | --- | --- | --- | --- | --- | --- | --- |
| −3.5 | 26.731 | 2.20 | 0.775 | 0.12 | 4.124 | 25.58 | −45.46 | −201.19 | −396.89 | no |
| −2.0 | 27.147 | 0.68 | 0.406 | 0.11 | 4.081 | 25.32 | −46.51 | −203.24 | −399.96 | no |
| −1.0 | 27.424 | 0.16 | 0.191 | 0.11 | 4.054 | 25.15 | −47.18 | −204.55 | −401.92 | no |
| 0.0 | 27.701 | 0.00 | 0.000 | 0.11 | 4.030 | 25.00 | −47.91 | −205.99 | −404.07 | no |
| 1.0 | 27.978 | 0.15 | −0.168 | 0.29i | 4.006 | 24.85 | −48.08 | −206.04 | −403.91 | no |
| 2.0 | 28.255 | −1.19 | −0.101 | 0.09 | 4.025 | 24.97 | −48.44 | −207.05 | −405.66 | no |
| 3.5 | 28.670 | −0.66 | −0.303 | 0.08 | 3.997 | 24.79 | −49.54 | −209.23 | −408.91 | no |
| 5.0 | 29.086 | 0.29 | −0.452 | 0.07 | 3.977 | 24.67 | −50.07 | −210.26 | −410.46 | no |
| 7.0 | 29.640 | 2.18 | −0.634 | 0.07 | 3.954 | 24.53 | −50.58 | −211.25 | −411.93 | no |
| 9.5 | 30.332 | 5.30 | −0.795 | 0.06 | 3.927 | 24.36 | −51.54 | −213.15 | −414.77 | no |

Modes that are imaginary or under 0.1 THz are left out of the sums, and take their entropy with them. So the fit uses the longest run of volumes round the static one in which a real lowest mode keeps a third of its frequency, the share that is left out changes by under 0.05%, the cell relaxed, and the results lie on smooth curves.

Fewer than five volumes remain, or the least free energy lies outside them even at 0 K, so this route gives no value.

#### Error bars

The first-order calculation was repeated with a supercell of 672 atoms, a mesh of 8×4×4 and strains of ±1.0%. Its lowest mode is 0.14 THz. At 300 K the two runs give the following.

| Run | α along a (10⁻⁶/K) | along b | along c | α volume | γ = αBV/Cv | Static B (GPa) | Cp (J/(K mol of atoms)) | Entropy (J/(K mol of atoms)) |
| --- | --- | --- | --- | --- | --- | --- | --- | --- |
| Main | 55.70 | −2.88 | 35.29 | 87.00 | 1.10 | 18.01 | 24.65 | 41.48 |
| Repeated | 52.01 | −0.23 | 34.18 | 84.71 | 1.07 | 18.00 | 24.59 | 41.48 |

| Value | Source | Arithmetic | Change |
| --- | --- | --- | --- |
| Volume expansion, first order (10⁻⁶/K) | supercell, mesh and strain | 84.71 − 87.00 | −2.29 |
| Grüneisen parameter, αBV/Cv | supercell, mesh and strain | 1.07 − 1.10 | −0.03 |
| Cp (J/(K mol of atoms)) | supercell, mesh and strain | 24.59 − 24.65 | −0.06 |
| Cp (J/(K mol of atoms)) | the expansion's bar | 2 × 2.29/92.85 × 0.80, which is Cp − Cv; 92.85 is the sum of the principal expansions without their signs | 0.04 |
| Vibrational entropy (J/(K mol of atoms)) | supercell, mesh and strain | 41.48 − 41.48 | 0.00 |
| Static bulk modulus (GPa) | supercell, mesh and strain | 18.00 − 18.01 | −0.01 |

A value's bar is the root of the sum of the squares of its changes, and at least one in the last place that is printed.

### The polymorph's values

| At 300 K | Value | Error bar | The bar covers |
| --- | --- | --- | --- |
| Volume expansion, first order (10⁻⁶/K) | 87.0 | ±2.3 | supercell, mesh and strain |
| Grüneisen parameter, αBV/Cv | 1.10 | ±0.03 | supercell, mesh and strain |
| Cp (J/(K mol of atoms)) | 24.65 | ±0.07 | supercell, mesh and strain; the expansion's bar |
| Vibrational entropy (J/(K mol of atoms)) | 41.48 | ±0.01 | supercell, mesh and strain |
| Static bulk modulus (GPa) | 18.0 | ±0.1 | supercell, mesh and strain |
| Cp (J/(g K)) | 0.306 | ±0.001 | supercell, mesh and strain; the expansion's bar |
| Debye temperature of the hot limit, from the mean square frequency (K) | 288 | not calculated | nothing |

The linear expansion of S230 at 300 K, to first order and in 10⁻⁶/K, is:

| Run | Along a | Along b | Along c | Least principal value | Middle | Greatest |
| --- | --- | --- | --- | --- | --- | --- |
| Main | 55.7 | −2.9 | 35.3 | −2.9 | 31.5 | 58.4 |
| Repeated with other settings | 52.0 | −0.2 | 34.2 | −0.2 | 29.1 | 55.8 |

As a test, six supercells were drawn from the harmonic phonons' own distribution of displacements, with zero-point motion. This is the rms force that the harmonic constants miss in them, as a share of the whole, at the first of 100, 300 and 600 K where it passes 40%. The test's supercell is smaller than the phonons', and has harmonic constants of its own. A large share need not shift an element's mean frequency much.

| T (K) | All atoms of S230 | Cr | Cu | Zn | Br | I |
| --- | --- | --- | --- | --- | --- | --- |
| 300 | 27% | 21% | 45% | 31% | 25% | 38% |

No bar covers anharmonicity beyond the quasi-harmonic level or the functional's error. For S230 the route over volume gave too little to compare with, so the expansion's bar lacks the two theories' difference, which may be its largest part. The potential has no spins, so magnetic order, its heat capacity and its coupling to the lattice are left out. For Cu in S230 45% of the rms force isn't harmonic at 300 K, so that element's motion is rough from there. No separate long-range electric term is added to the phonons, so the splitting of longitudinal from transverse optical modes is missing at Γ and rough near it. Values above room temperature assume that the phase survives. The electrons' heat capacity is left out.

## Thermal conductivity of the lattice of polymorph S230

The phonons here are calculated in the learned interatomic potential that was used for the structure search.

Phonons carry heat in two ways. Each mode travels as a particle until it is scattered, which gives κ = Σ c·v·v·τ/V from its heat capacity c, group velocity v and lifetime τ. Where branches lie closer together than their widths, heat also passes between them like a wave. That second part, the coherence, comes from the terms of the Green–Kubo formula that join two different branches at one wave vector, each weighted by a Lorentzian of their difference in frequency with the sum of their widths. It is negligible in simple crystals, but its share grows with temperature, and it can dominate in large or soft cells. Both need the modes' widths, and so the cubic part of the energy.

### Polymorph S230

The structure (56 atoms in the primitive cell) is at rest in the potential, and its harmonic constants come from a supercell of 1456 atoms.

#### How anharmonic it is

Six supercells were drawn at each temperature from the harmonic phonons' own distribution of displacements, with zero-point motion and without modes under 0.3 THz. The measure is the rms of the force that the harmonic constants miss, over the rms of the whole force. The test's supercell is smaller than the phonons', and has harmonic constants of its own. Perturbation theory is taken here to be rough where that passes 0.4.

| T (K) | All atoms | Cr | Cu | Zn | Br | I |
| --- | --- | --- | --- | --- | --- | --- |
| 100 | 0.176 | 0.144 | 0.283 | 0.193 | 0.168 | 0.232 |
| 300 | 0.270 | 0.206 | 0.447 | 0.308 | 0.245 | 0.377 |
| 600 | 0.391 | 0.297 | 0.692 | 0.407 | 0.332 | 0.525 |

#### Third-order force constants

Each atom of the primitive cell was moved by ±0.03 Å along each axis, together with each atom within 6.75 Å of it, in a supercell of 112 atoms. That took 96,624 supercells. From the force F on a third atom, Φ = −[F(+,+) − F(+,−) − F(−,+) + F(−,−)]/(4h²), where h is the step. The constants were kept for the 66,608 ordered sets of three atoms, the first in the primitive cell, that all lie within that range of one another. They should not depend on the order of the three, and averaging over the orders changed them by 1.16%. They should also sum to zero over any one atom, since moving the whole crystal costs nothing. The cut-off breaks that rule slightly, and restoring it changed them by 0.82%.

#### Widths

A mode decays into two others, or merges with one, at a rate given by the golden rule, and its width is that rate over 2π. The sum runs over a mesh of 72 wave vectors, of which 38 are distinct, with tetrahedra for the conservation of energy. Natural isotopes add a width that doesn't depend on temperature. Widths here are full widths in THz, and a lifetime is τ = 1/(2π × width). These are the optical modes at Γ. The rule fails for a mode that is wider than its frequency, and overstates the isotopes' width in a flat branch. No separate long-range electric term is added to the phonons, so the splitting of longitudinal from transverse optical modes is missing at Γ and rough near it.

| Mode | THz | Width at 100 K | 300 K | 600 K | From isotopes | Lifetime at 300 K (ps) |
| --- | --- | --- | --- | --- | --- | --- |
| 4 | 0.41 | 0.0750 | 0.2356 | overdamped | 0.0000 | 0.675 |
| 5 | 0.70 | 0.0057 | 0.0179 | 0.0361 | 0.0000 | 8.88 |
| 6 | 0.76 | 0.2434 | 0.7455 | overdamped | 0.0000 | 0.213 |
| 7 | 0.84 | 0.0254 | 0.0788 | 0.1582 | 0.0000 | 2.02 |
| 8 | 0.85 | 0.0284 | 0.0874 | 0.1754 | 0.0000 | 1.82 |
| 9 | 0.90 | 0.0433 | 0.1339 | 0.2686 | 0.0000 | 1.19 |
| 10 | 0.92 | 0.0080 | 0.0252 | 0.0508 | 0.0000 | 6.29 |
| 11 | 1.01 | 0.0140 | 0.0446 | 0.0898 | 0.0000 | 3.56 |
| 12 | 1.02 | 0.0187 | 0.0588 | 0.1182 | 0.0000 | 2.71 |
| 13 | 1.12 | 0.0508 | 0.1548 | 0.3102 | 0.0001 | 1.03 |
| 14 | 1.13 | 0.0416 | 0.1267 | 0.2539 | 0.0001 | 1.26 |
| 15 | 1.16 | 0.0123 | 0.0390 | 0.0784 | 0.0001 | 4.08 |
| 16 | 1.25 | 0.0387 | 0.1184 | 0.2373 | 0.0001 | 1.34 |
| 17 | 1.27 | 0.0260 | 0.0802 | 0.1609 | 0.0001 | 1.98 |
| 18 | 1.31 | 0.0635 | 0.1933 | 0.3872 | 0.0001 | 0.823 |
| 19 | 1.32 | 0.0330 | 0.1006 | 0.2017 | 0.0001 | 1.58 |
| 20 | 1.34 | 0.0556 | 0.1697 | 0.3400 | 0.0001 | 0.938 |
| 21 | 1.37 | 0.0503 | 0.1537 | 0.3080 | 0.0001 | 1.03 |
| 22 | 1.44 | 0.0545 | 0.1673 | 0.3355 | 0.0001 | 0.951 |
| 23 | 1.46 | 0.0478 | 0.1490 | 0.2992 | 0.0001 | 1.07 |
| 24 | 1.50 | 0.1512 | 0.4633 | 0.9286 | 0.0004 | 0.343 |
| 25 | 1.54 | 0.0702 | 0.2176 | 0.4368 | 0.0003 | 0.730 |
| 26 | 1.55 | 0.0280 | 0.0872 | 0.1752 | 0.0006 | 1.81 |
| 27 | 1.57 | 0.0281 | 0.0866 | 0.1736 | 0.0004 | 1.83 |
| 28 | 1.58 | 0.0254 | 0.0783 | 0.1570 | 0.0006 | 2.02 |
| 29 | 1.61 | 0.1009 | 0.3074 | 0.6160 | 0.0002 | 0.517 |
| 30 | 1.63 | 0.0585 | 0.1805 | 0.3622 | 0.0001 | 0.881 |
| 31 | 1.64 | 0.0916 | 0.2800 | 0.5611 | 0.0001 | 0.568 |
| 32 | 1.73 | 0.0511 | 0.1592 | 0.3200 | 0.0004 | 0.997 |
| 33 | 1.76 | 0.0407 | 0.1260 | 0.2530 | 0.0002 | 1.26 |
| 34 | 1.79 | 0.0430 | 0.1355 | 0.2726 | 0.0003 | 1.17 |
| 35 | 1.80 | 0.0342 | 0.1069 | 0.2148 | 0.0002 | 1.49 |
| 36 | 1.90 | 0.0346 | 0.1062 | 0.2130 | 0.0008 | 1.49 |
| 37 | 1.91 | 0.0167 | 0.0611 | 0.1248 | 0.0011 | 2.56 |
| 38 | 1.92 | 0.0748 | 0.2268 | 0.4543 | 0.0010 | 0.699 |
| 39 | 1.96 | 0.0328 | 0.1004 | 0.2013 | 0.0003 | 1.58 |
| 40 | 2.02 | 0.0583 | 0.1772 | 0.3550 | 0.0017 | 0.890 |
| 41 | 2.08 | 0.0270 | 0.0831 | 0.1666 | 0.0012 | 1.89 |
| 42 | 2.12 | 0.3542 | 1.0691 | overdamped | 0.0003 | 0.149 |
| 43 | 2.17 | 0.4268 | 1.2898 | overdamped | 0.0004 | 0.123 |
| 44 | 2.23 | 0.0852 | 0.2623 | 0.5261 | 0.0005 | 0.605 |
| 45 | 2.24 | 0.0419 | 0.1313 | 0.2639 | 0.0005 | 1.21 |
| 46 | 2.27 | 0.0291 | 0.0915 | 0.1839 | 0.0005 | 1.73 |
| 47 | 2.36 | 0.0675 | 0.2050 | 0.4105 | 0.0008 | 0.773 |
| 48 | 2.36 | 0.0182 | 0.0578 | 0.1164 | 0.0009 | 2.71 |
| 49 | 2.39 | 0.0145 | 0.0455 | 0.0916 | 0.0005 | 3.46 |
| 50 | 2.40 | 0.3136 | 0.9427 | 1.8859 | 0.0005 | 0.169 |
| 51 | 2.46 | 0.0889 | 0.2706 | 0.5421 | 0.0005 | 0.587 |
| 52 | 2.48 | 0.0814 | 0.2497 | 0.5006 | 0.0005 | 0.636 |
| 53 | 2.49 | 0.0619 | 0.1886 | 0.3779 | 0.0003 | 0.843 |
| 54 | 2.55 | 0.0619 | 0.1892 | 0.3792 | 0.0010 | 0.837 |
| 55 | 2.55 | 0.0602 | 0.1862 | 0.3736 | 0.0013 | 0.849 |
| 56 | 2.57 | 0.0101 | 0.0331 | 0.0670 | 0.0011 | 4.64 |
| 57 | 2.59 | 0.0959 | 0.2900 | 0.5804 | 0.0011 | 0.547 |
| 58 | 2.60 | 0.0728 | 0.2218 | 0.4445 | 0.0019 | 0.711 |
| 59 | 2.69 | 0.0418 | 0.1297 | 0.2604 | 0.0014 | 1.21 |
| 60 | 2.70 | 0.0799 | 0.2423 | 0.4851 | 0.0011 | 0.654 |
| 61 | 2.72 | 0.0491 | 0.1512 | 0.3034 | 0.0008 | 1.05 |
| 62 | 2.73 | 0.0205 | 0.0649 | 0.1307 | 0.0012 | 2.41 |
| 63 | 2.74 | 0.0313 | 0.0975 | 0.1958 | 0.0009 | 1.62 |
| 64 | 2.80 | 0.0533 | 0.1629 | 0.3265 | 0.0025 | 0.963 |
| 65 | 2.88 | 0.2000 | 0.5981 | 1.1959 | 0.0012 | 0.266 |
| 66 | 2.90 | 0.1926 | 0.5774 | 1.1548 | 0.0007 | 0.275 |
| 67 | 2.91 | 0.0951 | 0.2847 | 0.5694 | 0.0015 | 0.556 |
| 68 | 2.95 | 0.1835 | 0.5455 | 1.0902 | 0.0034 | 0.290 |
| 69 | 2.97 | 0.0195 | 0.0602 | 0.1209 | 0.0184 | 2.03 |
| 70 | 3.00 | 0.0717 | 0.2178 | 0.4363 | 0.0017 | 0.725 |
| 71 | 3.00 | 0.0869 | 0.2639 | 0.5285 | 0.0012 | 0.600 |
| 72 | 3.09 | 0.3174 | 0.9510 | 1.9019 | 0.0003 | 0.167 |
| 73 | 3.15 | 0.0292 | 0.0905 | 0.1818 | 0.0023 | 1.71 |
| 74 | 3.19 | 0.1802 | 0.5448 | 1.0905 | 0.0014 | 0.291 |
| 75 | 3.22 | 0.2997 | 0.9071 | 1.8159 | 0.0032 | 0.175 |
| 76 | 3.25 | 0.1261 | 0.3812 | 0.7631 | 0.0005 | 0.417 |
| 77 | 3.40 | 0.2635 | 0.7907 | 1.5817 | 0.0005 | 0.201 |
| 78 | 3.41 | 0.0401 | 0.1252 | 0.2516 | 0.0004 | 1.27 |
| 79 | 3.44 | 0.0872 | 0.2662 | 0.5337 | 0.0006 | 0.596 |
| 80 | 3.50 | 0.0161 | 0.0510 | 0.1027 | 0.0046 | 2.86 |
| 81 | 3.50 | 0.0160 | 0.0512 | 0.1032 | 0.0107 | 2.57 |
| 82 | 3.53 | 0.1314 | 0.3959 | 0.7924 | 0.0000 | 0.402 |
| 83 | 3.55 | 0.1598 | 0.4824 | 0.9658 | 0.0024 | 0.328 |
| 84 | 3.60 | 0.1920 | 0.5795 | 1.1600 | 0.0007 | 0.274 |
| 85 | 3.62 | 0.2028 | 0.6117 | 1.2244 | 0.0014 | 0.260 |
| 86 | 3.67 | 0.0557 | 0.1706 | 0.3423 | 0.0030 | 0.917 |
| 87 | 3.70 | 0.1327 | 0.3961 | 0.7920 | 0.0037 | 0.398 |
| 88 | 3.72 | 0.0528 | 0.1605 | 0.3216 | 0.0010 | 0.986 |
| 89 | 3.76 | 0.1588 | 0.4778 | 0.9561 | 0.0025 | 0.331 |
| 90 | 3.83 | 0.1237 | 0.3710 | 0.7424 | 0.0046 | 0.424 |
| 91 | 3.85 | 0.0351 | 0.1049 | 0.2099 | 0.0020 | 1.49 |
| 92 | 3.89 | 0.1738 | 0.5190 | 1.0378 | 0.0063 | 0.303 |
| 93 | 3.94 | 0.0544 | 0.1634 | 0.3271 | 0.0042 | 0.949 |
| 94 | 4.03 | 0.0905 | 0.2729 | 0.5463 | 0.0090 | 0.565 |
| 95 | 4.18 | 0.0213 | 0.0639 | 0.1281 | 0.0013 | 2.44 |
| 96 | 4.19 | 0.0104 | 0.0337 | 0.0680 | 0.0011 | 4.58 |
| 97 | 4.20 | 0.0675 | 0.1978 | 0.3950 | 0.0053 | 0.783 |
| 98 | 4.23 | 0.0393 | 0.1159 | 0.2317 | 0.0062 | 1.30 |
| 99 | 4.25 | 0.0774 | 0.2259 | 0.4507 | 0.0071 | 0.683 |
| 100 | 4.28 | 0.0498 | 0.1476 | 0.2950 | 0.0025 | 1.06 |
| 101 | 4.29 | 0.0491 | 0.1461 | 0.2922 | 0.0069 | 1.04 |
| 102 | 4.40 | 0.0412 | 0.1212 | 0.2421 | 0.0000 | 1.31 |
| 103 | 4.44 | 0.0144 | 0.0466 | 0.0943 | 0.0002 | 3.40 |
| 104 | 4.47 | 0.0406 | 0.1229 | 0.2464 | 0.0040 | 1.25 |
| 105 | 4.47 | 0.0379 | 0.1152 | 0.2309 | 0.0134 | 1.24 |
| 106 | 4.52 | 0.0583 | 0.1773 | 0.3553 | 0.0037 | 0.879 |
| 107 | 4.59 | 0.0332 | 0.1011 | 0.2029 | 0.0076 | 1.46 |
| 108 | 4.59 | 0.0179 | 0.0595 | 0.1206 | 0.0066 | 2.41 |
| 109 | 4.60 | 0.0457 | 0.1373 | 0.2751 | 0.0061 | 1.11 |
| 110 | 4.69 | 0.0247 | 0.0752 | 0.1508 | 0.0034 | 2.03 |
| 111 | 4.70 | 0.0196 | 0.0609 | 0.1225 | 0.0059 | 2.38 |
| 112 | 4.71 | 0.0611 | 0.1784 | 0.3560 | 0.0003 | 0.891 |
| 113 | 4.95 | 0.0572 | 0.1736 | 0.3478 | 0.0057 | 0.888 |
| 114 | 5.03 | 0.0274 | 0.0839 | 0.1684 | 0.0052 | 1.79 |
| 115 | 5.04 | 0.0284 | 0.0880 | 0.1769 | 0.0091 | 1.64 |
| 116 | 5.05 | 0.0302 | 0.0891 | 0.1782 | 0.0030 | 1.73 |
| 117 | 5.10 | 0.0507 | 0.1544 | 0.3096 | 0.0072 | 0.985 |
| 118 | 5.11 | 0.0632 | 0.1939 | 0.3890 | 0.0073 | 0.791 |
| 119 | 5.15 | 0.0257 | 0.0779 | 0.1561 | 0.0074 | 1.87 |
| 120 | 5.15 | 0.0241 | 0.0737 | 0.1479 | 0.0066 | 1.98 |
| 121 | 5.19 | 0.0251 | 0.0763 | 0.1531 | 0.0027 | 2.01 |
| 122 | 5.19 | 0.0216 | 0.0654 | 0.1310 | 0.0017 | 2.37 |
| 123 | 5.28 | 0.0631 | 0.2029 | 0.4090 | 0.0848 | 0.553 |
| 124 | 5.31 | 0.0217 | 0.0643 | 0.1287 | 0.0130 | 2.06 |
| 125 | 5.48 | 0.0262 | 0.0788 | 0.1580 | 0.0102 | 1.79 |
| 126 | 5.48 | 0.0273 | 0.0823 | 0.1650 | 0.0116 | 1.70 |
| 127 | 5.54 | 0.0231 | 0.0681 | 0.1361 | 0.0064 | 2.14 |
| 128 | 5.64 | 0.0503 | 0.1461 | 0.2916 | 0.0097 | 1.02 |
| 129 | 5.66 | 0.0632 | 0.2115 | 0.4282 | 0.0010 | 0.749 |
| 130 | 6.10 | 0.0425 | 0.1229 | 0.2450 | 0.0743 | 0.807 |
| 131 | 6.12 | 0.0409 | 0.1211 | 0.2420 | 0.0434 | 0.968 |
| 132 | 6.20 | 0.0299 | 0.0857 | 0.1707 | 0.0000 | 1.86 |
| 133 | 6.38 | 0.0528 | 0.1504 | 0.2993 | 0.0240 | 0.912 |
| 134 | 6.52 | 0.0242 | 0.0709 | 0.1415 | 0.0000 | 2.25 |
| 135 | 6.55 | 0.0269 | 0.0775 | 0.1545 | 0.0412 | 1.34 |
| 136 | 6.63 | 0.0253 | 0.0738 | 0.1473 | 0.1002 | 0.915 |
| 137 | 6.72 | 0.0729 | 0.1959 | 0.3872 | 0.2943 | 0.325 |
| 138 | 6.79 | 0.1033 | 0.2789 | 0.5515 | 0.0016 | 0.567 |
| 139 | 6.83 | 0.1338 | 0.3565 | 0.7041 | 0.1055 | 0.344 |
| 140 | 6.98 | 0.1167 | 0.3278 | 0.6512 | 0.1894 | 0.308 |
| 141 | 7.03 | 0.0648 | 0.1805 | 0.3584 | 0.0000 | 0.882 |
| 142 | 7.11 | 0.0416 | 0.1146 | 0.2272 | 0.0382 | 1.04 |
| 143 | 7.12 | 0.0329 | 0.0915 | 0.1816 | 0.0009 | 1.72 |
| 144 | 7.17 | 0.0789 | 0.2275 | 0.4533 | 0.0167 | 0.652 |
| 145 | 7.19 | 0.0421 | 0.1182 | 0.2350 | 0.0024 | 1.32 |
| 146 | 7.21 | 0.0327 | 0.0927 | 0.1844 | 0.0590 | 1.05 |
| 147 | 7.23 | 0.0678 | 0.1839 | 0.3641 | 0.0635 | 0.643 |
| 148 | 7.23 | 0.0494 | 0.1350 | 0.2675 | 0.0146 | 1.06 |
| 149 | 7.31 | 0.0543 | 0.1463 | 0.2894 | 0.0115 | 1.01 |
| 150 | 7.34 | 0.0219 | 0.0662 | 0.1328 | 0.0031 | 2.29 |
| 151 | 7.37 | 0.0379 | 0.1030 | 0.2040 | 0.0194 | 1.30 |
| 152 | 7.54 | 0.0695 | 0.1861 | 0.3678 | 0.0000 | 0.855 |
| 153 | 7.79 | 0.0266 | 0.0719 | 0.1422 | 0.0170 | 1.79 |
| 154 | 7.81 | 0.0219 | 0.0607 | 0.1204 | 0.1086 | 0.940 |
| 155 | 7.84 | 0.0293 | 0.0799 | 0.1581 | 0.0549 | 1.18 |
| 156 | 8.09 | 0.0292 | 0.0782 | 0.1546 | 0.0136 | 1.73 |
| 157 | 8.14 | 0.0299 | 0.0826 | 0.1637 | 0.0033 | 1.85 |
| 158 | 8.16 | 0.0352 | 0.0987 | 0.1962 | 0.0162 | 1.39 |
| 159 | 8.20 | 0.0281 | 0.0742 | 0.1463 | 0.0106 | 1.88 |
| 160 | 8.20 | 0.0328 | 0.0869 | 0.1715 | 0.0036 | 1.76 |
| 161 | 8.42 | 0.0444 | 0.1269 | 0.2526 | 0.0073 | 1.19 |
| 162 | 8.45 | 0.0843 | 0.2491 | 0.4975 | 0.0067 | 0.622 |
| 163 | 8.52 | 0.0227 | 0.0608 | 0.1201 | 0.0082 | 2.31 |
| 164 | 8.53 | 0.0309 | 0.0864 | 0.1716 | 0.0085 | 1.68 |
| 165 | 8.85 | 0.0151 | 0.0370 | 0.0724 | 0.0109 | 3.32 |
| 166 | 8.88 | 0.0964 | 0.2729 | 0.5423 | 0.1004 | 0.426 |
| 167 | 9.19 | 0.0326 | 0.0885 | 0.1750 | 0.0014 | 1.77 |
| 168 | 9.20 | 0.0166 | 0.0418 | 0.0819 | 0.0112 | 3.00 |

Over the whole mesh at 300 K, with the branches numbered by frequency and the means weighted by heat capacity:

| Branch | Mean THz | Heat capacity (kJ/(m³ K)) | Mean speed (km/s) | Mean width (THz) | Particle conductivity (mW/(m K)) |
| --- | --- | --- | --- | --- | --- |
| 1 | 0.30 | 8.8 | 0.824 | 0.1976 | 15.0 |
| 2 | 0.45 | 8.8 | 0.729 | 0.0724 | 17.0 |
| 3 | 0.57 | 8.8 | 0.688 | 0.0897 | 4.7 |
| 4 | 0.68 | 8.9 | 0.959 | 0.1512 | 10.6 |
| 5 | 0.78 | 8.9 | 0.691 | 0.1021 | 7.0 |
| 6 | 0.84 | 8.9 | 0.630 | 0.1947 | 4.8 |
| 7 | 0.90 | 8.9 | 0.686 | 0.1583 | 4.9 |
| 8 | 0.95 | 8.9 | 0.840 | 0.1568 | 5.2 |
| 9 | 0.99 | 8.9 | 0.676 | 0.1646 | 2.0 |
| 10 | 1.05 | 8.9 | 0.703 | 0.1582 | 2.2 |
| 11 | 1.08 | 8.9 | 0.503 | 0.1453 | 1.9 |
| 12 | 1.11 | 8.9 | 0.478 | 0.1236 | 1.7 |
| 13 | 1.15 | 8.9 | 0.316 | 0.1805 | 0.7 |
| 14 | 1.18 | 8.9 | 0.393 | 0.1169 | 1.2 |
| 15 | 1.21 | 8.9 | 0.559 | 0.1260 | 2.6 |
| 16 | 1.27 | 8.9 | 0.606 | 0.1471 | 3.9 |
| 17 | 1.31 | 8.9 | 0.601 | 0.1347 | 3.3 |
| 18 | 1.34 | 8.9 | 0.335 | 0.1576 | 0.6 |
| 19 | 1.36 | 8.9 | 0.385 | 0.1594 | 1.2 |
| 20 | 1.39 | 8.9 | 0.288 | 0.1899 | 0.4 |
| 21 | 1.41 | 8.9 | 0.301 | 0.1749 | 0.9 |
| 22 | 1.44 | 8.9 | 0.365 | 0.1359 | 0.8 |
| 23 | 1.47 | 8.9 | 0.344 | 0.1531 | 0.9 |
| 24 | 1.50 | 8.9 | 0.232 | 0.2090 | 0.2 |
| 25 | 1.52 | 8.9 | 0.200 | 0.1757 | 0.2 |
| 26 | 1.54 | 8.9 | 0.262 | 0.1662 | 0.4 |
| 27 | 1.56 | 8.9 | 0.201 | 0.2018 | 0.2 |
| 28 | 1.59 | 8.9 | 0.333 | 0.1322 | 0.8 |
| 29 | 1.62 | 8.9 | 0.346 | 0.1426 | 0.9 |
| 30 | 1.65 | 8.8 | 0.282 | 0.1517 | 0.5 |
| 31 | 1.68 | 8.8 | 0.362 | 0.1650 | 0.6 |
| 32 | 1.72 | 8.8 | 0.212 | 0.1251 | 0.5 |
| 33 | 1.75 | 8.8 | 0.296 | 0.1992 | 0.3 |
| 34 | 1.79 | 8.8 | 0.271 | 0.2777 | 0.2 |
| 35 | 1.83 | 8.8 | 0.194 | 0.2707 | 0.1 |
| 36 | 1.87 | 8.8 | 0.302 | 0.1639 | 0.7 |
| 37 | 1.89 | 8.8 | 0.311 | 0.1898 | 0.6 |
| 38 | 1.91 | 8.8 | 0.577 | 0.1469 | 2.8 |
| 39 | 1.93 | 8.8 | 0.676 | 0.1660 | 3.4 |
| 40 | 1.97 | 8.8 | 0.388 | 0.1323 | 1.2 |
| 41 | 2.01 | 8.8 | 0.288 | 0.2694 | 0.5 |
| 42 | 2.07 | 8.8 | 0.176 | 0.3918 | 0.1 |
| 43 | 2.11 | 8.8 | 0.449 | 0.7130 | 0.6 |
| 44 | 2.14 | 8.8 | 0.564 | 0.3622 | 2.5 |
| 45 | 2.21 | 8.8 | 0.733 | 0.3470 | 1.7 |
| 46 | 2.22 | 8.8 | 0.581 | 0.1553 | 1.7 |
| 47 | 2.27 | 8.8 | 0.431 | 0.4993 | 2.1 |
| 48 | 2.35 | 8.8 | 0.768 | 0.3996 | 2.5 |
| 49 | 2.39 | 8.8 | 0.294 | 0.7126 | 0.1 |
| 50 | 2.43 | 8.8 | 0.247 | 0.4077 | 0.2 |
| 51 | 2.45 | 8.8 | 0.371 | 0.2491 | 0.5 |
| 52 | 2.49 | 8.8 | 0.559 | 0.1879 | 2.1 |
| 53 | 2.52 | 8.8 | 0.514 | 0.2110 | 1.0 |
| 54 | 2.56 | 8.8 | 0.406 | 0.3727 | 0.8 |
| 55 | 2.60 | 8.8 | 0.319 | 0.3753 | 0.3 |
| 56 | 2.62 | 8.8 | 0.245 | 0.2323 | 0.3 |
| 57 | 2.64 | 8.8 | 0.409 | 0.2382 | 1.2 |
| 58 | 2.67 | 8.8 | 0.536 | 0.1601 | 1.5 |
| 59 | 2.71 | 8.8 | 0.478 | 0.2477 | 0.6 |
| 60 | 2.73 | 8.8 | 0.308 | 0.2300 | 0.3 |
| 61 | 2.75 | 8.8 | 0.330 | 0.1704 | 0.5 |
| 62 | 2.77 | 8.8 | 0.280 | 0.2289 | 0.3 |
| 63 | 2.80 | 8.8 | 0.242 | 0.2156 | 0.2 |
| 64 | 2.83 | 8.8 | 0.452 | 0.1949 | 2.4 |
| 65 | 2.87 | 8.7 | 0.358 | 0.4491 | 2.0 |
| 66 | 2.90 | 8.7 | 0.349 | 0.3489 | 0.7 |
| 67 | 2.93 | 8.7 | 0.314 | 0.3118 | 0.4 |
| 68 | 2.95 | 8.7 | 0.207 | 0.2210 | 0.3 |
| 69 | 2.97 | 8.7 | 0.172 | 0.1883 | 0.3 |
| 70 | 2.99 | 8.7 | 0.189 | 0.2204 | 0.2 |
| 71 | 3.03 | 8.7 | 0.990 | 0.1692 | 5.9 |
| 72 | 3.06 | 8.7 | 0.244 | 0.6958 | 0.2 |
| 73 | 3.11 | 8.7 | 0.205 | 0.3079 | 0.1 |
| 74 | 3.13 | 8.7 | 0.161 | 0.2805 | 0.1 |
| 75 | 3.17 | 8.7 | 0.995 | 0.3366 | 16.7 |
| 76 | 3.22 | 8.7 | 0.120 | 0.5969 | 0.0 |
| 77 | 3.26 | 8.7 | 0.133 | 0.7924 | 0.0 |
| 78 | 3.31 | 8.7 | 0.218 | 0.1698 | 0.2 |
| 79 | 3.37 | 8.7 | 0.353 | 0.4319 | 0.2 |
| 80 | 3.45 | 8.7 | 0.729 | 0.4027 | 6.3 |
| 81 | 3.49 | 8.7 | 0.668 | 0.3678 | 5.4 |
| 82 | 3.55 | 8.7 | 0.068 | 0.8419 | 0.0 |
| 83 | 3.57 | 8.7 | 0.091 | 0.6144 | 0.0 |
| 84 | 3.63 | 8.7 | 0.082 | 0.3444 | 0.0 |
| 85 | 3.66 | 8.7 | 0.113 | 0.2997 | 0.0 |
| 86 | 3.69 | 8.6 | 0.151 | 0.2347 | 0.1 |
| 87 | 3.73 | 8.6 | 0.387 | 0.2280 | 0.7 |
| 88 | 3.76 | 8.6 | 0.191 | 0.2897 | 0.1 |
| 89 | 3.79 | 8.6 | 0.689 | 0.3196 | 2.9 |
| 90 | 3.84 | 8.6 | 0.143 | 0.3471 | 0.1 |
| 91 | 3.87 | 8.6 | 0.178 | 0.3649 | 0.1 |
| 92 | 3.91 | 8.6 | 0.224 | 0.4495 | 0.1 |
| 93 | 3.95 | 8.6 | 0.165 | 0.1762 | 0.1 |
| 94 | 4.03 | 8.6 | 0.099 | 0.2355 | 0.1 |
| 95 | 4.13 | 8.6 | 0.316 | 0.1365 | 0.4 |
| 96 | 4.15 | 8.6 | 0.189 | 0.1110 | 0.2 |
| 97 | 4.19 | 8.6 | 0.113 | 0.2194 | 0.0 |
| 98 | 4.23 | 8.6 | 0.259 | 0.1445 | 0.6 |
| 99 | 4.25 | 8.6 | 0.114 | 0.1840 | 0.1 |
| 100 | 4.29 | 8.6 | 0.169 | 0.1682 | 0.2 |
| 101 | 4.31 | 8.6 | 0.221 | 0.1057 | 0.5 |
| 102 | 4.36 | 8.5 | 0.203 | 0.1304 | 0.3 |
| 103 | 4.43 | 8.5 | 0.114 | 0.1023 | 0.1 |
| 104 | 4.46 | 8.5 | 0.382 | 0.0957 | 1.4 |
| 105 | 4.47 | 8.5 | 0.187 | 0.1070 | 0.2 |
| 106 | 4.51 | 8.5 | 0.084 | 0.1365 | 0.0 |
| 107 | 4.57 | 8.5 | 0.214 | 0.1020 | 0.4 |
| 108 | 4.59 | 8.5 | 0.184 | 0.1211 | 0.2 |
| 109 | 4.62 | 8.5 | 0.155 | 0.1111 | 0.2 |
| 110 | 4.64 | 8.5 | 0.141 | 0.0986 | 0.1 |
| 111 | 4.67 | 8.5 | 0.150 | 0.0974 | 0.2 |
| 112 | 4.72 | 8.5 | 0.095 | 0.1183 | 0.1 |
| 113 | 4.93 | 8.5 | 0.057 | 0.2736 | 0.0 |
| 114 | 5.01 | 8.4 | 0.073 | 0.1282 | 0.0 |
| 115 | 5.02 | 8.4 | 0.085 | 0.1098 | 0.0 |
| 116 | 5.04 | 8.4 | 0.051 | 0.0880 | 0.0 |
| 117 | 5.09 | 8.4 | 0.114 | 0.0922 | 0.1 |
| 118 | 5.11 | 8.4 | 0.093 | 0.1163 | 0.0 |
| 119 | 5.15 | 8.4 | 0.122 | 0.0920 | 0.1 |
| 120 | 5.16 | 8.4 | 0.096 | 0.1072 | 0.0 |
| 121 | 5.18 | 8.4 | 0.072 | 0.1382 | 0.0 |
| 122 | 5.21 | 8.4 | 0.169 | 0.0811 | 0.3 |
| 123 | 5.28 | 8.4 | 0.038 | 0.2910 | 0.0 |
| 124 | 5.30 | 8.4 | 0.121 | 0.1241 | 0.1 |
| 125 | 5.48 | 8.4 | 0.092 | 0.0926 | 0.0 |
| 126 | 5.50 | 8.3 | 0.155 | 0.0908 | 0.2 |
| 127 | 5.54 | 8.3 | 0.171 | 0.0851 | 0.2 |
| 128 | 5.62 | 8.3 | 0.188 | 0.1301 | 0.2 |
| 129 | 5.78 | 8.3 | 0.523 | 0.1682 | 1.4 |
| 130 | 6.06 | 8.2 | 0.193 | 0.1786 | 0.1 |
| 131 | 6.11 | 8.2 | 0.029 | 0.2517 | 0.0 |
| 132 | 6.19 | 8.2 | 0.076 | 0.1500 | 0.0 |
| 133 | 6.33 | 8.2 | 0.213 | 0.1516 | 0.2 |
| 134 | 6.42 | 8.2 | 0.389 | 0.1331 | 0.7 |
| 135 | 6.58 | 8.1 | 0.146 | 0.1519 | 0.1 |
| 136 | 6.65 | 8.1 | 0.113 | 0.1903 | 0.0 |
| 137 | 6.73 | 8.1 | 0.038 | 0.4090 | 0.0 |
| 138 | 6.80 | 8.1 | 0.041 | 0.4403 | 0.0 |
| 139 | 6.83 | 8.1 | 0.053 | 0.4462 | 0.0 |
| 140 | 7.00 | 8.0 | 0.045 | 0.6217 | 0.0 |
| 141 | 7.04 | 8.0 | 0.033 | 0.3104 | 0.0 |
| 142 | 7.09 | 8.0 | 0.077 | 0.1986 | 0.0 |
| 143 | 7.17 | 8.0 | 0.145 | 0.1634 | 0.1 |
| 144 | 7.20 | 8.0 | 0.083 | 0.1968 | 0.0 |
| 145 | 7.21 | 8.0 | 0.151 | 0.1796 | 0.1 |
| 146 | 7.24 | 8.0 | 0.249 | 0.1785 | 0.3 |
| 147 | 7.28 | 8.0 | 0.143 | 0.1857 | 0.1 |
| 148 | 7.33 | 7.9 | 0.401 | 0.1365 | 0.9 |
| 149 | 7.36 | 7.9 | 0.413 | 0.1686 | 0.8 |
| 150 | 7.39 | 7.9 | 0.346 | 0.1631 | 0.8 |
| 151 | 7.45 | 7.9 | 0.581 | 0.1694 | 1.7 |
| 152 | 7.57 | 7.9 | 0.298 | 0.2553 | 0.4 |
| 153 | 7.70 | 7.9 | 0.768 | 0.1003 | 5.0 |
| 154 | 7.79 | 7.8 | 1.066 | 0.1552 | 3.9 |
| 155 | 7.82 | 7.8 | 0.165 | 0.1120 | 0.3 |
| 156 | 7.92 | 7.8 | 0.156 | 0.1088 | 0.1 |
| 157 | 7.98 | 7.8 | 0.536 | 0.1100 | 1.6 |
| 158 | 8.06 | 7.8 | 0.284 | 0.1023 | 0.8 |
| 159 | 8.14 | 7.7 | 1.201 | 0.1128 | 6.9 |
| 160 | 8.21 | 7.7 | 1.050 | 0.1213 | 4.9 |
| 161 | 8.54 | 7.6 | 1.283 | 0.1438 | 8.6 |
| 162 | 8.58 | 7.6 | 1.022 | 0.1170 | 6.2 |
| 163 | 8.62 | 7.6 | 0.881 | 0.1660 | 3.7 |
| 164 | 8.65 | 7.6 | 0.642 | 0.1636 | 2.0 |
| 165 | 8.83 | 7.6 | 0.159 | 0.1680 | 0.1 |
| 166 | 8.88 | 7.5 | 0.252 | 0.2808 | 0.5 |
| 167 | 9.08 | 7.5 | 0.652 | 0.1430 | 2.2 |
| 168 | 9.14 | 7.5 | 0.761 | 0.0834 | 4.0 |

The heat capacity comes to 1.43 MJ/(m³ K), and the last column to 0.240 W/(m K). The mean mode moves at 0.34 km/s and has a width of 0.22 THz, against a mean spacing between branches of 9.30/168 = 0.055 THz. Weighted by the particle conductivity, the median speed is 1.29 km/s, the median lifetime 2.1 ps and the median mean free path 2.9 nm.

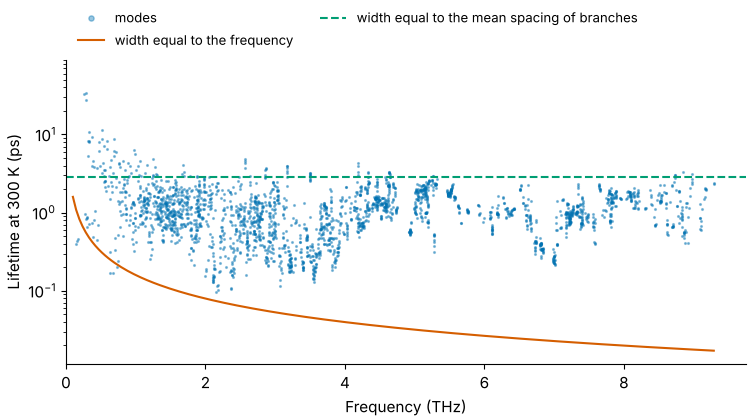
The lifetimes at 300 K of 2,500 modes of S230, picked at random from the mesh's distinct wave vectors. Modes below the dashed line overlap their neighbours, as do some above it where branches crowd. Below the solid line a mode would hardly oscillate, and 6 of those drawn lie there.

#### The conductivity

Conductivities are in W/(m K). x, y and z are the Cartesian axes in which the conventional cell's unit vectors are a = (0.972, −0.236, −0.001), b = (0.236, 0.972, 0.000), c = (−0.060, 0.015, 0.998).

| T (K) | xx | yy | zz | yz | xz | xy | Mean as particles | Mean between branches | Mean in total | Width ÷ frequency, capped at 100%, mean by heat capacity |
| --- | --- | --- | --- | --- | --- | --- | --- | --- | --- | --- |
| 50 | 0.483 | 2.449 | 0.395 | −0.051 | −0.013 | 0.475 | 0.889 | 0.220 | 1.109 | 1.9% |
| 100 | 0.309 | 1.951 | 0.251 | −0.024 | −0.006 | 0.409 | 0.559 | 0.278 | 0.837 | 3.2% |
| 150 | 0.253 | 1.644 | 0.212 | −0.016 | −0.004 | 0.349 | 0.421 | 0.282 | 0.703 | 4.4% |
| 200 | 0.225 | 1.417 | 0.196 | −0.013 | −0.003 | 0.300 | 0.337 | 0.275 | 0.613 | 5.7% |
| 300 | 0.198 | 1.112 | 0.184 | −0.009 | −0.001 | 0.230 | 0.240 | 0.258 | 0.498 | 8.2% |
| 400 | 0.187 | 0.925 | 0.181 | −0.007 | 0.000 | 0.186 | 0.185 | 0.246 | 0.431 | 10.8% |
| 500 | 0.184 | 0.801 | 0.181 | −0.006 | 0.000 | 0.156 | 0.150 | 0.239 | 0.389 | 13.3% |
| 600 | 0.184 | 0.712 | 0.183 | −0.005 | 0.000 | 0.133 | 0.126 | 0.233 | 0.360 | 15.7% |
| 750 | 0.187 | 0.620 | 0.185 | −0.004 | 0.001 | 0.109 | 0.102 | 0.229 | 0.331 | 19.2% |
| 900 | 0.191 | 0.556 | 0.188 | −0.004 | 0.001 | 0.092 | 0.085 | 0.226 | 0.312 | 22.6% |

At 300 K the principal values are 0.143, 0.184 and 1.17, and the terms between branches give 52% of the mean. From 300 to 600 K the mean goes as T to the power −0.47, where particles with a classical heat capacity would give −1. The value at 50 K hangs on few modes, and is the least sure.

With the heat capacity C, the mean conductivity gives the diffusivity κ/C, which sets how fast a change of temperature spreads, and the effusivity √(κC), which sets how much heat a surface takes up.

| T (K) | κ (W/(m K)) | C (MJ/(m³ K)) | Diffusivity (mm²/s) | Effusivity (W √s/(m² K)) |
| --- | --- | --- | --- | --- |
| 100 | 0.837 | 1.08 | 0.774 | 950 |
| 300 | 0.498 | 1.43 | 0.348 | 840 |
| 600 | 0.360 | 1.48 | 0.243 | 730 |

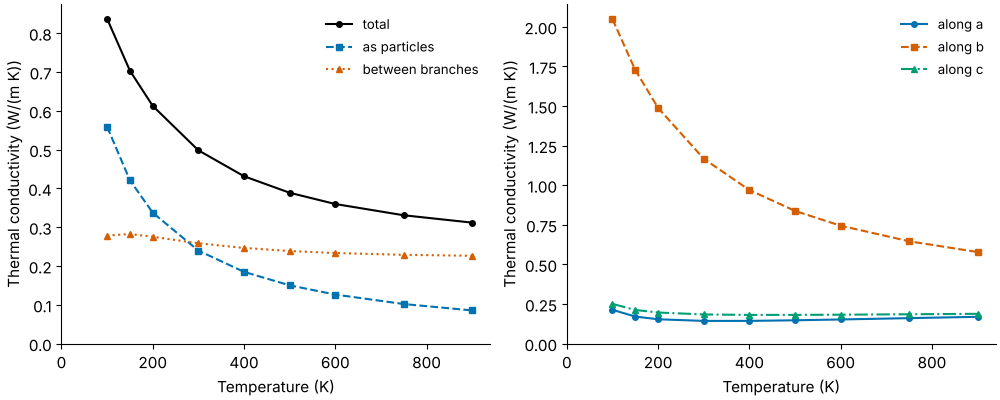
The lattice's thermal conductivity of S230, from the first run (on a mesh, with Lorentzian lines), as the mean over directions with its two parts (left), and in total along the conventional cell's axes (right).

#### Which phonons carry it

| Frequency (THz) | Particle conductivity at 300 K (mW/(m K)) |
| --- | --- |
| 0.00 to 0.47 | 30.6 |
| 0.47 to 0.93 | 35.4 |
| 0.93 to 1.40 | 23.9 |
| 1.40 to 1.86 | 8.8 |
| 1.86 to 2.33 | 16.5 |
| 2.33 to 2.79 | 13.2 |
| 2.79 to 3.26 | 29.5 |
| 3.26 to 3.72 | 12.4 |
| 3.72 to 4.19 | 4.8 |
| 4.19 to 4.65 | 4.3 |
| 4.65 to 5.12 | 0.5 |
| 5.12 to 5.59 | 1.1 |
| 5.59 to 6.05 | 1.5 |
| 6.05 to 6.52 | 1.0 |
| 6.52 to 6.98 | 0.2 |
| 6.98 to 7.45 | 3.6 |
| 7.45 to 7.91 | 10.8 |
| 7.91 to 8.38 | 14.8 |
| 8.38 to 8.84 | 19.9 |
| 8.84 to 9.31 | 6.7 |

| Mean free path up to (nm) | Share of the particle conductivity |
| --- | --- |
| 0.12 | 0.5% |
| 0.24 | 1.8% |
| 0.48 | 5.8% |
| 0.96 | 15.6% |
| 1.9 | 33.8% |
| 3.9 | 63.5% |
| 7.7 | 86.7% |
| 15 | 90.6% |
| 31 | 90.6% |

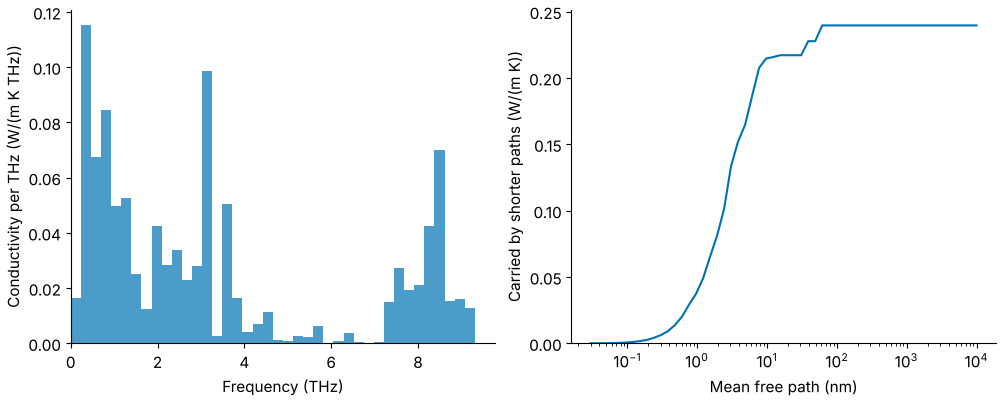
Which phonons of S230 carry the particle part of the conductivity at 300 K, by frequency (left) and accumulated over mean free path (right). Half of it comes from under 2.5 THz, and half from paths shorter than 2.9 nm.

Walls a distance L apart add a rate of about v/L to each mode. This is the mean conductivity with them, taking the terms between branches as unchanged, beside that of an isotopically pure crystal.

| T (K) | Large crystal | L = 10 nm | L = 30 nm | L = 100 nm | L = 1,000 nm | No isotopes |
| --- | --- | --- | --- | --- | --- | --- |
| 100 | 0.837 | 0.560 | 0.669 | 0.753 | 0.824 | 0.877 |
| 300 | 0.498 | 0.432 | 0.465 | 0.485 | 0.496 | 0.509 |
| 600 | 0.360 | 0.337 | 0.349 | 0.356 | 0.359 | 0.363 |

#### Convergence

At 300 K, as means over directions in W/(m K):

| Run | Wave vectors | Range of the constants (Å) | As particles | Between branches | Total |
| --- | --- | --- | --- | --- | --- |
| Main | 72 | 6.75 | 0.240 | 0.258 | 0.498 |
| Coarser mesh | 30 | 6.75 | 0.256 | 0.253 | 0.509 |
| Coarser mesh and shorter range | 30 | 5.54 | 0.248 | 0.251 | 0.499 |

The runs' differences give an error bar on the mean at 300 K. Where the finer mesh gives more, what a mesh misses is taken to go as its spacing.

| Source | Arithmetic | Change (W/(m K)) |
| --- | --- | --- |
| Mesh | 0.509 − 0.498 | 0.011 |
| Range of the constants | 0.499 − 0.509 | −0.010 |

The root of the sum of their squares is 0.015 W/(m K).

A finite mesh misses the longest sound waves, and relaxation times treat collisions that keep the crystal momentum as if they resisted the flow. Both tend to make the value too low, and leaving out four-phonon scattering and defects makes it too high.

### The polymorph's values

At 300 K the mean is 0.498 ± 0.015 W/(m K). That bar is the mean's alone, and covers the mesh and the range of the third-order constants, but those constants weren't tested against DFT for S230. It doesn't cover the harmonic supercell's size, four-phonon scattering, the shift of frequencies with temperature or defects, which may matter more.

At 300 K S230 conducts 0.143, 1.17 and 0.184 W/(m K) along its conventional axes a, b and c. Half of its particle part comes from mean free paths under 2.9 nm, and grains of 30 nm would bring the mean down to 0.465 W/(m K).

The formula for the coherence counts beating within one layer, chain or molecular unit as flow, even where no force joins that unit to the next. So it can overstate the conductivity across weak bonds, and with it the mean, which the bar doesn't cover. The cell of S230 nearly repeats one of 14 atoms. In such a cell this method tends to give too low a conductivity and too high a share from coherence, which the bar doesn't cover. In S230 the modes' widths at 300 K average 8% of their frequencies, counting none as over 100%, and modes wider than their frequency hold 0.2% of the heat capacity. The theory takes the widths to be small, so the value is far rougher than its bar. This is the lattice's part alone. If it is a metal, as in the DFT that relaxed it, the electrons carry heat too and scatter the phonons, and both are left out. The potential has no spins, so magnetic order, its heat capacity and its coupling to the lattice are left out. For Cu in S230 45% of the rms force isn't harmonic at 300 K, so that element's motion is rough from there. No separate long-range electric term is added to the phonons, so the splitting of longitudinal from transverse optical modes is missing at Γ and rough near it. The values are for a perfect crystal, and assume that the phase survives at each temperature.

These are the first run's values, on a mesh. Those of the later run, with no mesh, replace them.

Further known sources of error: the mesh of k-points or wave vectors.

## Powder patterns and thermal motion of polymorph S230

DFT here is VASP in r²SCAN+rVV10.

The phonons here are calculated in the learned interatomic potential that was used for the structure search.

A powder pattern is how a laboratory would recognise the phase. The lines' places follow from the cell by Bragg's law, λ = 2d sin θ, and their strengths from the structure factor F = Σ f·exp(−2π² g·U·g)·exp(2πi g·r), summed over the atoms. Here g is the reciprocal vector of length 1/d, r an atom's place, U its tensor of mean square displacements, and f its scattering strength. For X-rays f starts at the atomic number and falls with sin θ/λ, and for neutrons it's a fixed length, which doesn't grow with the atomic number. Both come from standard tables for neutral, natural atoms. The wavelength is set to λ = 1.5406 Å (copper Kα₁) throughout.

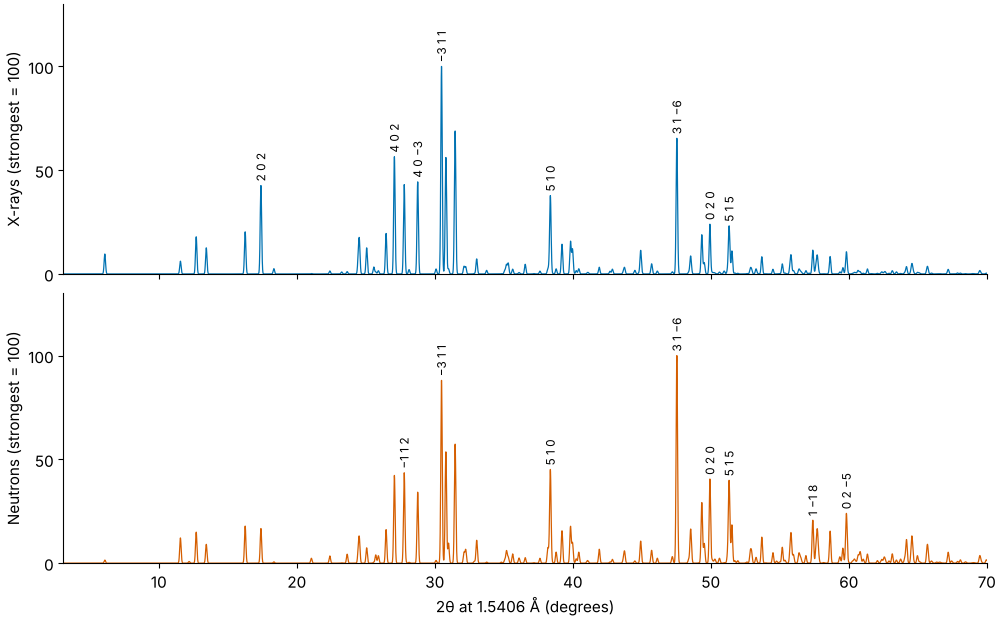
The calculated powder pattern of S230, for X-rays (top) and neutrons (bottom). Lines are given a full width of 0.12°, and some strong peaks are labelled, in the conventional cell of S230, by the reflection that adds the most at their top.

### Polymorph S230

DFT's static cell, in Cm, has a = 15.069, b = 3.651 and c = 14.377 Å, with α = 90.0°, β = 93.6° and γ = 90.0°. The thermal strain comes from the learned potential's phonons in twelve strained cells. To first order it is the elastic compliance times Σ E·γ/V, where E is a mode's energy with its zero-point part, γ its Grüneisen tensor and V the volume. At 300 K that gives 1.70%, −0.04% and 1.10% along a, b and c. The cell then has a = 15.324, b = 3.650 and c = 14.535 Å, with α = 90.0°, β = 93.9° and γ = 90.0°, which is 2.7% larger in volume. The fractional coordinates are left as DFT's.

#### Thermal motion

An atom of mass m has U = Σ E·e·e*/(m·ω²), averaged over the mesh's wave vectors and summed over the branches, where E is a mode's energy with its zero-point part and e the atom's part of its eigenvector. These come from the learned potential's harmonic phonons, on a mesh of 10×6×6. A finite mesh misses a little of the longest waves' motion. At 300 K the distinct sites have the following, in Å², with B = 8π²U for the mean.

| Element and Wyckoff letter | x | y | z | Least U | Middle | Greatest | Mean U | B |
| --- | --- | --- | --- | --- | --- | --- | --- | --- |
| Cr a | 0.4866 | 0.0005 | 0.0046 | 0.0123 | 0.0134 | 0.0350 | 0.0203 | 1.60 |
| Cr a | 0.4923 | 0.0001 | 0.4961 | 0.0112 | 0.0147 | 0.0183 | 0.0147 | 1.16 |
| Cu a | 0.1555 | 0.4994 | 0.7413 | 0.0250 | 0.0343 | 0.0533 | 0.0375 | 2.96 |
| Zn a | 0.3290 | 0.0001 | 0.2456 | 0.0188 | 0.0248 | 0.0287 | 0.0241 | 1.90 |
| Br a | 0.2319 | 0.5003 | 0.2805 | 0.0173 | 0.0224 | 0.0420 | 0.0272 | 2.15 |
| Br a | 0.4299 | 0.4999 | 0.8959 | 0.0133 | 0.0152 | 0.0521 | 0.0269 | 2.12 |
| Br a | 0.0460 | 0.0003 | 0.1116 | 0.0134 | 0.0164 | 0.0438 | 0.0245 | 1.93 |
| Br a | 0.0098 | 0.5006 | 0.6704 | 0.0155 | 0.0219 | 0.0229 | 0.0201 | 1.59 |
| Br a | 0.4757 | 0.0004 | 0.3186 | 0.0151 | 0.0198 | 0.0242 | 0.0197 | 1.56 |
| Br a | 0.3384 | 0.0010 | 0.0775 | 0.0215 | 0.0219 | 0.0297 | 0.0243 | 1.92 |
| Br a | 0.3778 | 0.5005 | 0.5035 | 0.0145 | 0.0179 | 0.0225 | 0.0183 | 1.44 |
| Br a | 0.1062 | 0.0001 | 0.4850 | 0.0149 | 0.0177 | 0.0230 | 0.0186 | 1.46 |
| I a | 0.2639 | 0.9998 | 0.7107 | 0.0224 | 0.0301 | 0.0413 | 0.0313 | 2.47 |
| I a | 0.1461 | 0.4994 | 0.9226 | 0.0199 | 0.0298 | 0.1196 | 0.0564 | 4.46 |

| T (K) | Mean U of Cr | Mean U of Cu | Mean U of Zn | Mean U of Br | Mean U of I |
| --- | --- | --- | --- | --- | --- |
| 0 | 0.0021 | 0.0036 | 0.0027 | 0.0024 | 0.0027 |
| 100 | 0.0064 | 0.0130 | 0.0085 | 0.0079 | 0.0149 |
| 200 | 0.0119 | 0.0252 | 0.0162 | 0.0151 | 0.0293 |
| 300 | 0.0175 | 0.0375 | 0.0241 | 0.0224 | 0.0438 |
| 400 | 0.0232 | 0.0499 | 0.0320 | 0.0298 | 0.0584 |
| 600 | 0.0346 | 0.0748 | 0.0478 | 0.0446 | 0.0875 |
| 900 | 0.0518 | 0.1121 | 0.0717 | 0.0669 | 0.1312 |

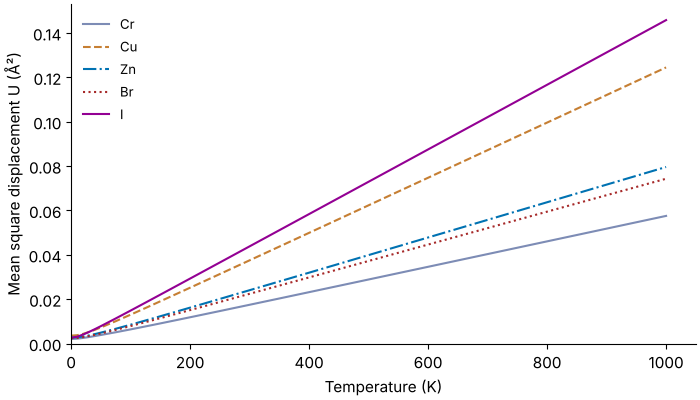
The harmonic mean square displacement along one direction in S230, averaged over directions and over each element's atoms. What remains at 0 K is zero-point motion.

#### The strongest X-ray line, worked through

For 4 0 2, d = 3.2911 Å, so 2θ = 27.07° and sin θ/λ = 0.1519 per Å. Each element's sum is over its atoms in the calculated cell of 56, and holds their phases and thermal factors.

| Element | f (electrons) | Sum, real part | Imaginary part |
| --- | --- | --- | --- |
| Cr | 19.95 | 7.596 | −1.248 |
| Cu | 25.29 | 2.791 | 2.579 |
| Zn | 26.04 | 1.684 | −3.432 |
| Br | 30.00 | −28.319 | 2.777 |
| I | 45.57 | −7.319 | 1.475 |

Adding f times each sum gives |F| = 922.8 electrons. The line's strength is |F|² times the number of equivalent reflections, 2, times the Lorentz and polarisation factor (1 + cos²2θ)/(sin²θ·cos θ) = 33.7. Neutrons have the same form without the factor 1 + cos²2θ.

#### Lines

From 2θ = 3.1° to 70°, 228 distinct reflections reach 1% of the strongest for X-rays or for neutrons. These are the 150 strongest. Reflections that overlap are listed apart.

| h k l | d (Å) | 2θ (°) | Equivalents | X-ray F (electrons) | X-ray strength (strongest = 100) | Neutron F (fm) | Neutron strength (strongest = 100) |
| --- | --- | --- | --- | --- | --- | --- | --- |
| 0 0 1 | 14.5016 | 6.09 | 2 | 83.1 | 17.0 | 7.5 | 2.9 |
| 2 0 0 | 7.6447 | 11.57 | 2 | 126.9 | 10.9 | 40.6 | 23.9 |
| 2 0 −1 | 6.9586 | 12.71 | 2 | 238.0 | 31.7 | 49.4 | 29.5 |
| 2 0 1 | 6.5823 | 13.44 | 2 | 211.2 | 22.3 | 40.7 | 17.9 |
| 2 0 −2 | 5.4471 | 16.26 | 2 | 325.6 | 35.9 | 68.9 | 35.2 |
| 2 0 2 | 5.0925 | 17.40 | 2 | 505.7 | 75.4 | 71.1 | 32.9 |
| 0 0 3 | 4.8339 | 18.34 | 2 | 130.6 | 4.5 | 14.5 | 1.2 |
| 2 0 −3 | 4.2158 | 21.06 | 2 | 42.6 | 0.4 | 32.2 | 4.6 |
| 2 0 3 | 3.9668 | 22.39 | 2 | 120.7 | 2.5 | 41.6 | 6.9 |
| 4 0 −1 | 3.7590 | 23.65 | 2 | 113.0 | 2.0 | 48.8 | 8.5 |
| 4 0 1 | 3.6363 | 24.46 | 2 | 309.0 | 13.9 | 60.5 | 12.2 |
| 0 0 4 | 3.6254 | 24.53 | 2 | 417.6 | 25.2 | 78.4 | 20.5 |
| 1 −1 0 | 3.5505 | 25.06 | 2 | 284.0 | 11.2 | 47.7 | 7.3 |
| 1 1 0 | 3.5497 | 25.07 | 2 | 284.2 | 11.2 | 47.9 | 7.3 |
| 4 0 −2 | 3.4793 | 25.58 | 2 | 210.7 | 5.9 | 16.2 | 0.8 |
| 1 1 −1 | 3.4611 | 25.72 | 2 | 79.8 | 0.8 | 35.8 | 3.9 |
| −1 1 1 | 3.4606 | 25.72 | 2 | 81.1 | 0.9 | 35.9 | 3.9 |
| 1 −1 1 | 3.4369 | 25.90 | 2 | 103.4 | 1.4 | 34.4 | 3.6 |
| 1 1 1 | 3.4350 | 25.92 | 2 | 104.4 | 1.4 | 34.6 | 3.6 |
| 2 0 −4 | 3.3646 | 26.47 | 2 | 529.3 | 34.5 | 105.1 | 31.8 |
| 4 0 2 | 3.2911 | 27.07 | 2 | 922.8 | 100.0 | 173.8 | 83.3 |
| 1 1 −2 | 3.2090 | 27.78 | 2 | 586.8 | 38.3 | 128.2 | 43.1 |
| −1 1 2 | 3.2077 | 27.79 | 2 | 587.7 | 38.4 | 128.3 | 43.2 |
| 4 0 −3 | 3.1015 | 28.76 | 2 | 872.1 | 78.5 | 165.6 | 67.4 |
| −3 1 1 | 2.9301 | 30.48 | 2 | 986.0 | 88.6 | 198.7 | 86.9 |
| 3 1 −1 | 2.9295 | 30.49 | 2 | 986.9 | 88.8 | 198.8 | 87.1 |
| 4 0 3 | 2.9046 | 30.76 | 2 | 187.4 | 3.1 | 62.8 | 8.5 |
| 0 0 5 | 2.9003 | 30.80 | 2 | 1044.4 | 97.2 | 215.2 | 100.0 |
| 1 1 −3 | 2.8838 | 30.99 | 2 | 154.7 | 2.1 | 66.8 | 9.5 |
| −1 1 3 | 2.8821 | 31.00 | 2 | 154.5 | 2.1 | 66.8 | 9.5 |
| 1 −1 3 | 2.8415 | 31.46 | 2 | 862.3 | 63.4 | 168.1 | 58.7 |
| 1 1 3 | 2.8390 | 31.49 | 2 | 861.6 | 63.1 | 168.1 | 58.6 |
| 3 1 −2 | 2.7849 | 32.11 | 2 | 195.4 | 3.1 | 49.6 | 4.9 |
| −3 1 2 | 2.7848 | 32.12 | 2 | 196.4 | 3.1 | 50.1 | 5.0 |
| 2 0 −5 | 2.7744 | 32.24 | 2 | 272.8 | 6.0 | 79.8 | 12.6 |
| 3 −1 2 | 2.7105 | 33.02 | 2 | 295.0 | 6.7 | 77.1 | 11.3 |
| 3 1 2 | 2.7082 | 33.05 | 2 | 295.1 | 6.7 | 77.2 | 11.3 |
| 2 0 5 | 2.6531 | 33.76 | 2 | 204.2 | 3.1 | 23.5 | 1.0 |
| 6 0 0 | 2.5482 | 35.19 | 2 | 320.9 | 6.9 | 71.5 | 8.6 |
| 4 0 4 | 2.5462 | 35.22 | 2 | 119.0 | 0.9 | 44.4 | 3.3 |
| 6 0 −1 | 2.5391 | 35.32 | 2 | 369.0 | 9.0 | 57.2 | 5.5 |
| 1 −1 4 | 2.5180 | 35.63 | 2 | 182.2 | 2.2 | 52.8 | 4.6 |
| 1 1 4 | 2.5158 | 35.66 | 2 | 181.0 | 2.1 | 52.8 | 4.6 |
| 6 0 −2 | 2.4564 | 36.55 | 2 | 366.3 | 8.2 | 57.6 | 5.2 |
| 4 0 −5 | 2.3892 | 37.62 | 2 | 204.3 | 2.4 | 55.6 | 4.6 |
| 6 0 2 | 2.3550 | 38.18 | 2 | 243.0 | 3.3 | 94.5 | 13.0 |
| 2 0 −6 | 2.3504 | 38.26 | 2 | 233.9 | 3.0 | 56.0 | 4.5 |
| 5 −1 0 | 2.3445 | 38.36 | 2 | 761.7 | 32.1 | 172.7 | 43.0 |
| 5 1 0 | 2.3434 | 38.38 | 2 | 761.0 | 32.0 | 172.6 | 42.9 |
| 3 1 −4 | 2.3421 | 38.40 | 2 | 212.3 | 2.5 | 44.7 | 2.9 |
| −3 1 4 | 2.3413 | 38.42 | 2 | 211.6 | 2.5 | 44.4 | 2.8 |
| 6 0 −3 | 2.3195 | 38.79 | 2 | 283.9 | 4.3 | 86.3 | 10.5 |
| 5 −1 1 | 2.2961 | 39.20 | 2 | 498.5 | 13.1 | 107.0 | 15.9 |
| 5 1 1 | 2.2946 | 39.23 | 2 | 498.6 | 13.1 | 107.1 | 15.9 |
| 2 0 6 | 2.2612 | 39.83 | 2 | 719.3 | 26.3 | 156.3 | 32.9 |
| 3 −1 4 | 2.2544 | 39.96 | 2 | 469.4 | 11.1 | 87.1 | 10.2 |
| 3 1 4 | 2.2524 | 40.00 | 2 | 470.7 | 11.2 | 87.3 | 10.2 |
| 4 0 5 | 2.2390 | 40.25 | 2 | 239.4 | 2.8 | 55.6 | 4.1 |
| 1 −1 5 | 2.2300 | 40.42 | 2 | 218.3 | 2.3 | 65.1 | 5.6 |
| 1 1 5 | 2.2282 | 40.45 | 2 | 217.5 | 2.3 | 64.8 | 5.5 |
| 6 0 −4 | 2.1541 | 41.91 | 2 | 260.7 | 3.1 | 61.2 | 4.6 |
| −5 1 3 | 2.1532 | 41.92 | 2 | 174.5 | 1.4 | 59.7 | 4.4 |
| 5 1 −3 | 2.1531 | 41.92 | 2 | 174.6 | 1.4 | 59.8 | 4.4 |
| 4 0 −6 | 2.1079 | 42.87 | 2 | 306.9 | 4.1 | 55.1 | 3.6 |
| 5 −1 3 | 2.0684 | 43.73 | 2 | 261.8 | 2.8 | 72.0 | 5.9 |
| 5 1 3 | 2.0668 | 43.76 | 2 | 261.4 | 2.8 | 71.9 | 5.9 |
| 5 1 −4 | 2.0165 | 44.91 | 2 | 506.9 | 10.0 | 97.9 | 10.4 |
| −5 1 4 | 2.0163 | 44.92 | 2 | 506.3 | 10.0 | 97.8 | 10.4 |
| 4 0 6 | 1.9834 | 45.71 | 2 | 346.4 | 4.5 | 90.1 | 8.6 |
| 2 0 7 | 1.9664 | 46.12 | 2 | 257.7 | 2.4 | 67.1 | 4.7 |
| 5 −1 4 | 1.9244 | 47.19 | 2 | 168.3 | 1.0 | 57.6 | 3.3 |
| 5 1 4 | 1.9229 | 47.23 | 2 | 168.2 | 1.0 | 57.7 | 3.3 |
| 8 0 −1 | 1.9115 | 47.53 | 2 | 844.3 | 24.4 | 210.1 | 43.6 |
| 3 1 −6 | 1.9114 | 47.53 | 2 | 1144.0 | 44.7 | 277.8 | 76.3 |
| 8 0 0 | 1.9112 | 47.54 | 2 | 373.8 | 4.8 | 77.3 | 5.9 |
| −3 1 6 | 1.9106 | 47.55 | 2 | 1143.2 | 44.6 | 277.6 | 76.1 |
| 7 −1 0 | 1.8746 | 48.52 | 2 | 445.1 | 6.5 | 121.7 | 14.1 |
| 7 1 0 | 1.8738 | 48.55 | 2 | 446.3 | 6.5 | 121.9 | 14.2 |
| −7 1 1 | 1.8729 | 48.57 | 2 | 203.3 | 1.3 | 58.1 | 3.2 |
| 7 1 −1 | 1.8723 | 48.59 | 2 | 202.2 | 1.3 | 57.8 | 3.2 |
| 7 −1 1 | 1.8458 | 49.33 | 2 | 742.8 | 17.3 | 179.2 | 29.8 |
| 7 1 1 | 1.8448 | 49.36 | 2 | 744.1 | 17.4 | 179.5 | 29.9 |
| 3 −1 6 | 1.8397 | 49.51 | 2 | 390.2 | 4.7 | 104.4 | 10.0 |
| 3 1 6 | 1.8383 | 49.55 | 2 | 389.4 | 4.7 | 104.2 | 10.0 |
| 0 2 0 | 1.8249 | 49.93 | 2 | 1178.2 | 42.4 | 296.4 | 79.9 |
| 0 0 8 | 1.8127 | 50.29 | 2 | 151.8 | 0.7 | 61.0 | 3.3 |
| 5 −1 5 | 1.7794 | 51.30 | 2 | 866.8 | 21.6 | 218.7 | 41.6 |
| 5 1 5 | 1.7781 | 51.34 | 2 | 866.4 | 21.5 | 218.7 | 41.5 |
| 4 0 7 | 1.7721 | 51.53 | 2 | 826.0 | 19.4 | 202.8 | 35.5 |
| 2 2 −2 | 1.7305 | 52.86 | 2 | 264.9 | 1.9 | 70.5 | 4.1 |
| −2 2 2 | 1.7303 | 52.87 | 2 | 263.2 | 1.9 | 70.0 | 4.1 |
| 5 1 −6 | 1.7280 | 52.95 | 2 | 259.6 | 1.8 | 77.3 | 4.9 |
| −5 1 6 | 1.7276 | 52.96 | 2 | 259.3 | 1.8 | 77.2 | 4.9 |
| 2 −2 2 | 1.7184 | 53.26 | 2 | 293.1 | 2.3 | 59.2 | 2.9 |
| 2 2 2 | 1.7175 | 53.30 | 2 | 293.7 | 2.3 | 59.4 | 2.9 |
| −7 1 4 | 1.7056 | 53.70 | 2 | 530.0 | 7.3 | 123.4 | 12.3 |
| 7 1 −4 | 1.7056 | 53.70 | 2 | 530.5 | 7.3 | 123.4 | 12.3 |
| 4 0 −8 | 1.6823 | 54.50 | 2 | 398.7 | 4.0 | 112.3 | 9.9 |
| 6 0 −7 | 1.6632 | 55.18 | 2 | 593.3 | 8.6 | 139.7 | 15.1 |
| 8 0 −5 | 1.6476 | 55.75 | 2 | 535.7 | 6.8 | 125.1 | 11.9 |
| 8 0 4 | 1.6456 | 55.82 | 2 | 745.0 | 13.2 | 177.6 | 23.9 |
| 5 −1 6 | 1.6414 | 55.98 | 2 | 240.7 | 1.4 | 62.1 | 2.9 |
| 5 1 6 | 1.6403 | 56.02 | 2 | 241.1 | 1.4 | 62.2 | 2.9 |
| 0 2 −4 | 1.6306 | 56.38 | 2 | 276.2 | 1.8 | 71.7 | 3.8 |
| 0 2 4 | 1.6296 | 56.42 | 2 | 275.5 | 1.8 | 71.3 | 3.8 |
| 7 1 −5 | 1.6174 | 56.88 | 2 | 237.7 | 1.3 | 68.9 | 3.5 |
| −7 1 5 | 1.6173 | 56.89 | 2 | 236.7 | 1.3 | 68.7 | 3.5 |
| 1 −1 8 | 1.6048 | 57.37 | 2 | 624.1 | 8.7 | 151.0 | 16.6 |
| 2 2 −4 | 1.6045 | 57.38 | 2 | 317.0 | 2.2 | 85.5 | 5.3 |
| −2 2 4 | 1.6038 | 57.41 | 2 | 315.3 | 2.2 | 85.1 | 5.3 |
| 1 1 8 | 1.6038 | 57.41 | 2 | 624.1 | 8.7 | 151.0 | 16.6 |
| 2 0 −9 | 1.5985 | 57.62 | 2 | 542.9 | 6.5 | 126.8 | 11.6 |
| 4 −2 2 | 1.5965 | 57.70 | 2 | 597.2 | 7.8 | 148.0 | 15.8 |
| 4 2 2 | 1.5955 | 57.74 | 2 | 597.7 | 7.8 | 148.0 | 15.8 |
| 5 1 −7 | 1.5938 | 57.80 | 2 | 187.2 | 0.8 | 65.8 | 3.1 |
| −5 1 7 | 1.5934 | 57.82 | 2 | 187.7 | 0.8 | 66.0 | 3.1 |
| 4 2 −3 | 1.5729 | 58.64 | 2 | 586.3 | 7.3 | 145.9 | 15.0 |
| −4 2 3 | 1.5728 | 58.65 | 2 | 586.5 | 7.3 | 145.9 | 15.0 |
| 2 0 9 | 1.5557 | 59.36 | 2 | 285.6 | 1.7 | 85.9 | 5.1 |
| 8 0 −6 | 1.5508 | 59.57 | 2 | 511.1 | 5.3 | 143.9 | 14.2 |
| 0 2 −5 | 1.5451 | 59.81 | 2 | 703.1 | 10.0 | 186.9 | 23.8 |
| 0 2 5 | 1.5441 | 59.85 | 2 | 703.5 | 10.0 | 187.0 | 23.8 |
| 10 0 −1 | 1.5313 | 60.40 | 2 | 247.1 | 1.2 | 73.9 | 3.7 |
| 2 2 −5 | 1.5251 | 60.68 | 2 | 176.3 | 0.6 | 69.4 | 3.2 |
| −2 2 5 | 1.5243 | 60.71 | 2 | 175.1 | 0.6 | 69.1 | 3.2 |
| 4 0 −9 | 1.5219 | 60.82 | 2 | 205.6 | 0.8 | 77.1 | 4.0 |
| 10 0 −2 | 1.5168 | 61.04 | 2 | 185.9 | 0.7 | 66.4 | 2.9 |
| 10 0 1 | 1.5100 | 61.35 | 2 | 472.1 | 4.3 | 114.6 | 8.6 |
| 5 1 −8 | 1.4714 | 63.14 | 2 | 275.7 | 1.4 | 84.0 | 4.4 |
| −5 1 8 | 1.4709 | 63.16 | 2 | 274.5 | 1.4 | 83.6 | 4.4 |
| 8 0 6 | 1.4523 | 64.06 | 2 | 267.5 | 1.2 | 87.6 | 4.7 |
| 0 0 10 | 1.4502 | 64.17 | 2 | 381.4 | 2.5 | 92.2 | 5.2 |
| −9 1 4 | 1.4498 | 64.19 | 2 | 294.6 | 1.5 | 107.0 | 7.0 |
| 9 1 −4 | 1.4497 | 64.19 | 2 | 295.2 | 1.5 | 107.2 | 7.1 |
| 6 −2 2 | 1.4430 | 64.53 | 2 | 197.6 | 0.7 | 85.5 | 4.5 |
| 2 0 −10 | 1.4426 | 64.55 | 2 | 239.2 | 1.0 | 77.2 | 3.6 |
| 9 −1 3 | 1.4426 | 64.55 | 2 | 361.5 | 2.2 | 85.0 | 4.4 |
| 6 2 2 | 1.4420 | 64.58 | 2 | 198.1 | 0.7 | 85.8 | 4.5 |
| 9 1 3 | 1.4419 | 64.58 | 2 | 362.1 | 2.2 | 85.1 | 4.4 |
| 7 −1 6 | 1.4418 | 64.59 | 2 | 268.4 | 1.2 | 71.4 | 3.1 |
| 7 1 6 | 1.4409 | 64.63 | 2 | 269.4 | 1.2 | 71.6 | 3.1 |
| −6 2 3 | 1.4343 | 64.97 | 2 | 197.9 | 0.7 | 76.1 | 3.5 |
| 6 2 −3 | 1.4342 | 64.97 | 2 | 198.5 | 0.7 | 76.2 | 3.5 |
| 2 −2 6 | 1.4207 | 65.67 | 2 | 489.3 | 4.0 | 135.2 | 10.9 |
| 2 2 6 | 1.4195 | 65.73 | 2 | 487.8 | 3.9 | 134.9 | 10.8 |
| 10 0 −5 | 1.3917 | 67.21 | 2 | 425.7 | 2.8 | 113.8 | 7.5 |
| 10 0 4 | 1.3760 | 68.08 | 2 | 214.0 | 0.7 | 74.4 | 3.1 |
| 7 −1 7 | 1.3520 | 69.47 | 2 | 332.0 | 1.6 | 83.9 | 3.9 |
| 7 1 7 | 1.3511 | 69.52 | 2 | 332.0 | 1.6 | 83.9 | 3.9 |
| 4 −2 6 | 1.3436 | 69.97 | 2 | 221.6 | 0.7 | 76.4 | 3.2 |

### Limits

As a test, six supercells were drawn from the harmonic phonons' own distribution of displacements, with zero-point motion. This is the rms force that the harmonic constants miss in them, as a share of the whole, at the first of 100, 300 and 600 K where it passes 40%. The test's supercell is smaller than the phonons', and has harmonic constants of its own. A large share need not shift an element's mean frequency much.

| T (K) | All atoms of S230 | Cr | Cu | Zn | Br | I |
| --- | --- | --- | --- | --- | --- | --- |
| 300 | 27% | 21% | 45% | 31% | 25% | 38% |

Texture, absorption, anomalous scattering and diffuse scattering are left out. The neutron pattern is the nuclei's alone, with no magnetic lines. For Cu in S230 45% of the rms force isn't harmonic at 300 K, so that element's motion is rough from there. No separate long-range electric term is added to the phonons, so the splitting of longitudinal from transverse optical modes is missing at Γ and rough near it.



Further known sources of error: a numerical error that none of the above covers.

## Local structure and the atoms' vibrations of polymorph S230

The phonons here are calculated in the learned interatomic potential that was used for the structure search.

Total scattering and X-ray absorption fine structure see distances between atoms, blurred by vibration. Neighbours tend to move together, so the blur is less than their separate motions would give. For two atoms joined by the unit vector d, the mean square relative displacement is σ² = d·U₁·d + d·U₂·d − 2⟨(d·u₁)(d·u₂)⟩, where U is an atom's own mean square displacement and the last term is summed over all the phonons with their phases.

### Polymorph S230

The phonons are the learned potential's, from a supercell of 1456 atoms and a mesh of 10×6×6 wave vectors. Distances are those of its static structure, with no thermal expansion.

#### Near contacts

Each row is a set of contacts that symmetry makes equal, in the first shell of its two elements. Two elements are listed if their shortest distance is within 1.25 times the larger of their nearest-neighbour distances. A shell ends at the widest gap in their distances that begins within 1.35 times the shortest. σ² is in Å². The last column is the share of the two atoms' separate motion at 300 K that their moving together removes.

| Pair | Length (Å) | In the primitive cell | σ² at 20 K | σ² at 100 K | σ² at 200 K | σ² at 300 K | σ² at 450 K | σ² at 600 K | Correlation |
| --- | --- | --- | --- | --- | --- | --- | --- | --- | --- |
| Cr–Br | 2.481 | 1 | 0.0023 | 0.0025 | 0.0035 | 0.0048 | 0.0068 | 0.0089 | 85% |
| Cr–Br | 2.481 | 1 | 0.0023 | 0.0025 | 0.0035 | 0.0047 | 0.0067 | 0.0088 | 85% |
| Cr–Br | 2.485 | 1 | 0.0023 | 0.0025 | 0.0036 | 0.0048 | 0.0069 | 0.0090 | 84% |
| Cr–Br | 2.486 | 1 | 0.0023 | 0.0026 | 0.0036 | 0.0049 | 0.0070 | 0.0092 | 84% |
| Cr–Br | 2.494 | 1 | 0.0022 | 0.0025 | 0.0035 | 0.0047 | 0.0067 | 0.0088 | 82% |
| Cr–Br | 2.494 | 1 | 0.0022 | 0.0025 | 0.0035 | 0.0047 | 0.0067 | 0.0088 | 82% |
| Cr–Br | 2.498 | 1 | 0.0023 | 0.0026 | 0.0036 | 0.0049 | 0.0070 | 0.0092 | 84% |
| Cr–Br | 2.499 | 1 | 0.0023 | 0.0026 | 0.0036 | 0.0049 | 0.0071 | 0.0092 | 84% |
| Cr–Br | 2.501 | 1 | 0.0024 | 0.0028 | 0.0041 | 0.0057 | 0.0082 | 0.0107 | 92% |
| Cr–Br | 2.501 | 1 | 0.0023 | 0.0025 | 0.0036 | 0.0048 | 0.0069 | 0.0091 | 81% |
| Cr–Br | 2.501 | 1 | 0.0023 | 0.0025 | 0.0036 | 0.0049 | 0.0069 | 0.0091 | 81% |
| Cr–Br | 2.502 | 1 | 0.0023 | 0.0026 | 0.0036 | 0.0049 | 0.0070 | 0.0091 | 81% |
| Cr–Br | 2.502 | 1 | 0.0023 | 0.0026 | 0.0036 | 0.0049 | 0.0070 | 0.0091 | 81% |
| Cr–Br | 2.503 | 1 | 0.0023 | 0.0026 | 0.0037 | 0.0050 | 0.0072 | 0.0094 | 81% |
| Cr–Br | 2.504 | 1 | 0.0023 | 0.0026 | 0.0037 | 0.0050 | 0.0072 | 0.0094 | 81% |
| Cr–Br | 2.506 | 1 | 0.0023 | 0.0026 | 0.0036 | 0.0049 | 0.0071 | 0.0093 | 84% |
| Cr–Br | 2.506 | 1 | 0.0023 | 0.0026 | 0.0036 | 0.0049 | 0.0071 | 0.0092 | 84% |
| Cr–Br | 2.506 | 1 | 0.0023 | 0.0026 | 0.0036 | 0.0049 | 0.0071 | 0.0092 | 84% |
| Cr–Br | 2.506 | 1 | 0.0023 | 0.0026 | 0.0036 | 0.0049 | 0.0071 | 0.0092 | 84% |
| Cr–Br | 2.506 | 1 | 0.0023 | 0.0026 | 0.0036 | 0.0049 | 0.0071 | 0.0093 | 84% |
| Cr–Br | 2.507 | 1 | 0.0023 | 0.0026 | 0.0036 | 0.0049 | 0.0071 | 0.0093 | 84% |
| Cr–Br | 2.507 | 1 | 0.0023 | 0.0026 | 0.0036 | 0.0049 | 0.0071 | 0.0093 | 84% |
| Cr–Br | 2.507 | 1 | 0.0023 | 0.0026 | 0.0036 | 0.0049 | 0.0071 | 0.0093 | 84% |
| Cr–Br | 2.507 | 1 | 0.0023 | 0.0026 | 0.0036 | 0.0049 | 0.0071 | 0.0093 | 84% |
| Cr–Br | 2.507 | 1 | 0.0023 | 0.0026 | 0.0036 | 0.0049 | 0.0071 | 0.0093 | 84% |
| Cr–Br | 2.507 | 1 | 0.0023 | 0.0026 | 0.0036 | 0.0049 | 0.0071 | 0.0093 | 84% |
| Cr–Br | 2.508 | 1 | 0.0023 | 0.0026 | 0.0036 | 0.0050 | 0.0071 | 0.0093 | 84% |
| Cr–Br | 2.508 | 1 | 0.0023 | 0.0026 | 0.0036 | 0.0050 | 0.0071 | 0.0093 | 84% |
| Cr–Br | 2.508 | 1 | 0.0023 | 0.0026 | 0.0036 | 0.0050 | 0.0071 | 0.0093 | 84% |
| Cr–Br | 2.508 | 1 | 0.0023 | 0.0026 | 0.0037 | 0.0050 | 0.0071 | 0.0093 | 84% |
| Cr–Br | 2.508 | 1 | 0.0023 | 0.0026 | 0.0036 | 0.0050 | 0.0071 | 0.0093 | 84% |
| Cr–Br | 2.508 | 1 | 0.0023 | 0.0026 | 0.0036 | 0.0050 | 0.0071 | 0.0093 | 84% |
| Cr–Br | 2.509 | 1 | 0.0023 | 0.0026 | 0.0036 | 0.0050 | 0.0071 | 0.0093 | 84% |
| Cr–Br | 2.511 | 1 | 0.0023 | 0.0026 | 0.0037 | 0.0050 | 0.0072 | 0.0095 | 82% |
| Cr–Br | 2.511 | 1 | 0.0023 | 0.0026 | 0.0037 | 0.0051 | 0.0072 | 0.0095 | 82% |
| Cr–Br | 2.512 | 1 | 0.0025 | 0.0030 | 0.0043 | 0.0060 | 0.0086 | 0.0114 | 91% |
| Cr–Br | 2.513 | 1 | 0.0025 | 0.0030 | 0.0044 | 0.0061 | 0.0088 | 0.0116 | 91% |
| Cr–Br | 2.514 | 1 | 0.0023 | 0.0026 | 0.0037 | 0.0051 | 0.0073 | 0.0096 | 84% |
| Cr–Br | 2.515 | 1 | 0.0023 | 0.0027 | 0.0038 | 0.0051 | 0.0074 | 0.0097 | 83% |
| Cr–Br | 2.528 | 1 | 0.0025 | 0.0029 | 0.0041 | 0.0057 | 0.0082 | 0.0108 | 87% |
| Cr–Br | 2.533 | 1 | 0.0024 | 0.0028 | 0.0040 | 0.0054 | 0.0078 | 0.0103 | 82% |
| Cr–Br | 2.534 | 1 | 0.0024 | 0.0027 | 0.0039 | 0.0054 | 0.0077 | 0.0101 | 82% |
| Cr–Br | 2.536 | 1 | 0.0024 | 0.0028 | 0.0040 | 0.0054 | 0.0078 | 0.0103 | 82% |
| Cr–Br | 2.537 | 1 | 0.0024 | 0.0028 | 0.0040 | 0.0055 | 0.0079 | 0.0104 | 81% |
| Cr–I | 2.694 | 1 | 0.0023 | 0.0028 | 0.0042 | 0.0059 | 0.0085 | 0.0112 | 87% |
| Cr–I | 2.718 | 1 | 0.0026 | 0.0037 | 0.0060 | 0.0086 | 0.0126 | 0.0167 | 86% |
| Cr–I | 2.720 | 1 | 0.0026 | 0.0038 | 0.0061 | 0.0088 | 0.0129 | 0.0170 | 85% |
| Cr–I | 2.737 | 1 | 0.0027 | 0.0039 | 0.0064 | 0.0091 | 0.0134 | 0.0177 | 85% |
| Cu–Br | 2.349 | 1 | 0.0023 | 0.0029 | 0.0043 | 0.0061 | 0.0088 | 0.0115 | 88% |
| Cu–Br | 2.358 | 1 | 0.0023 | 0.0028 | 0.0041 | 0.0057 | 0.0082 | 0.0108 | 88% |
| Cu–Br | 2.359 | 1 | 0.0023 | 0.0028 | 0.0041 | 0.0057 | 0.0083 | 0.0109 | 88% |
| Cu–Br | 2.361 | 1 | 0.0023 | 0.0027 | 0.0040 | 0.0055 | 0.0080 | 0.0105 | 88% |
| Cu–I | 2.511 | 1 | 0.0023 | 0.0029 | 0.0046 | 0.0066 | 0.0096 | 0.0126 | 89% |
| Cu–I | 2.513 | 1 | 0.0023 | 0.0030 | 0.0046 | 0.0066 | 0.0096 | 0.0127 | 89% |
| Cu–I | 2.516 | 1 | 0.0023 | 0.0028 | 0.0044 | 0.0063 | 0.0091 | 0.0121 | 89% |
| Cu–I | 2.517 | 1 | 0.0023 | 0.0029 | 0.0045 | 0.0063 | 0.0092 | 0.0121 | 89% |
| Cu–I | 2.521 | 1 | 0.0023 | 0.0030 | 0.0047 | 0.0066 | 0.0096 | 0.0127 | 89% |
| Cu–I | 2.522 | 1 | 0.0024 | 0.0030 | 0.0047 | 0.0066 | 0.0097 | 0.0127 | 89% |
| Cu–I | 2.523 | 1 | 0.0023 | 0.0029 | 0.0046 | 0.0064 | 0.0094 | 0.0124 | 89% |
| Cu–I | 2.524 | 1 | 0.0024 | 0.0029 | 0.0046 | 0.0065 | 0.0095 | 0.0125 | 89% |
| Cu–I | 2.628 | 1 | 0.0033 | 0.0050 | 0.0088 | 0.0128 | 0.0189 | 0.0250 | 76% |
| Cu–I | 2.667 | 1 | 0.0046 | 0.0100 | 0.0187 | 0.0277 | 0.0412 | 0.0548 | 58% |
| Cu–I | 2.669 | 1 | 0.0046 | 0.0101 | 0.0188 | 0.0278 | 0.0414 | 0.0551 | 58% |
| Cu–I | 2.734 | 1 | 0.0075 | 0.0223 | 0.0431 | 0.0643 | 0.0962 | 0.1281 | 35% |
| Zn–Br | 2.386 | 1 | 0.0021 | 0.0024 | 0.0033 | 0.0046 | 0.0065 | 0.0086 | 90% |
| Zn–Br | 2.387 | 1 | 0.0021 | 0.0024 | 0.0034 | 0.0046 | 0.0066 | 0.0086 | 90% |
| Zn–Br | 2.391 | 1 | 0.0021 | 0.0024 | 0.0034 | 0.0047 | 0.0067 | 0.0088 | 90% |
| Zn–Br | 2.392 | 1 | 0.0021 | 0.0024 | 0.0034 | 0.0047 | 0.0068 | 0.0089 | 90% |
| Zn–Br | 2.403 | 1 | 0.0022 | 0.0025 | 0.0035 | 0.0048 | 0.0069 | 0.0091 | 89% |
| Zn–Br | 2.403 | 1 | 0.0022 | 0.0025 | 0.0035 | 0.0049 | 0.0070 | 0.0092 | 88% |
| Zn–Br | 2.404 | 1 | 0.0022 | 0.0025 | 0.0035 | 0.0049 | 0.0070 | 0.0092 | 88% |
| Zn–Br | 2.404 | 1 | 0.0022 | 0.0025 | 0.0035 | 0.0048 | 0.0070 | 0.0091 | 89% |
| Zn–Br | 2.408 | 1 | 0.0022 | 0.0025 | 0.0036 | 0.0049 | 0.0071 | 0.0093 | 88% |
| Zn–Br | 2.409 | 1 | 0.0022 | 0.0025 | 0.0036 | 0.0050 | 0.0071 | 0.0094 | 88% |
| Zn–Br | 2.409 | 1 | 0.0022 | 0.0025 | 0.0036 | 0.0050 | 0.0071 | 0.0094 | 88% |
| Zn–Br | 2.410 | 1 | 0.0022 | 0.0025 | 0.0036 | 0.0050 | 0.0072 | 0.0094 | 88% |
| Zn–Br | 2.424 | 1 | 0.0024 | 0.0027 | 0.0040 | 0.0056 | 0.0080 | 0.0106 | 88% |
| Zn–Br | 2.430 | 1 | 0.0024 | 0.0028 | 0.0042 | 0.0058 | 0.0085 | 0.0111 | 89% |
| Zn–Br | 2.433 | 1 | 0.0024 | 0.0028 | 0.0042 | 0.0059 | 0.0086 | 0.0113 | 89% |
| Zn–Br | 2.437 | 1 | 0.0024 | 0.0029 | 0.0043 | 0.0060 | 0.0088 | 0.0115 | 89% |

Where a shell is narrow, a measurement sees its thermal σ² and the static variance of its lengths added together. By kind, and split at any gap of over 0.2 Å, these are:

| Pair | Contacts in the primitive cell | Mean length (Å) | Static variance (Å²) | Thermal σ² at 20 K (Å²) | At 300 K | Range of lengths (Å) | Range of σ² at 300 K |
| --- | --- | --- | --- | --- | --- | --- | --- |
| Cr–Br | 44 | 2.507 | 0.0002 | 0.0023 | 0.0051 | 2.481 to 2.537 | 0.0047 to 0.0061 |
| Cr–I | 4 | 2.717 | 0.0002 | 0.0025 | 0.0081 | 2.694 to 2.737 | 0.0059 to 0.0091 |
| Cu–Br | 4 | 2.357 | 0.0000 | 0.0023 | 0.0058 | 2.349 to 2.361 | 0.0055 to 0.0061 |
| Cu–I | 12 | 2.570 | 0.0059 | 0.0032 | 0.0154 | 2.511 to 2.734 | 0.0063 to 0.0643 |
| Zn–Br | 16 | 2.408 | 0.0002 | 0.0022 | 0.0051 | 2.386 to 2.437 | 0.0046 to 0.0060 |

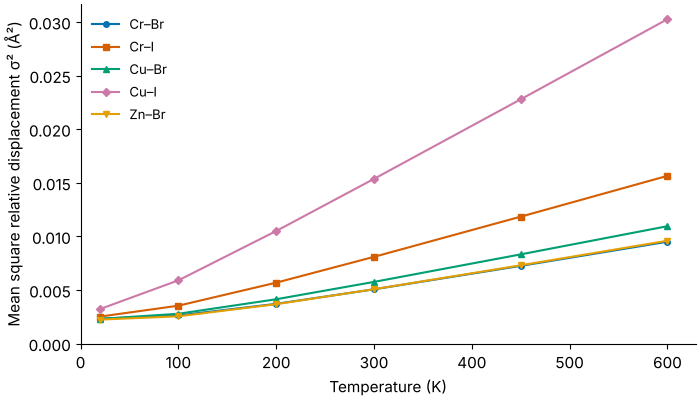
The mean σ² of each kind of near contact in S230. A stiff bond has a small value that rises slowly.

#### Pair distribution

Every pair within 13.5 Å adds a Gaussian of variance σ² at its distance. With ρᵢⱼ(r) the pairs of two elements per Å and per atom, each counted from both of its atoms, ρ the atoms per Å³ and w an element's weight, G(r) = Σ wᵢ·wⱼ·ρᵢⱼ(r)/(⟨w⟩²·r) − 4πr·ρ. Here ρ = 1/27.701. For X-rays w is taken as the atomic number, and for neutrons it is the natural element's scattering length in pymatgen's table. At 300 K, in 1/Å²:

| r (Å) | X-rays | neutrons |
| --- | --- | --- |
| 1.20 | −0.54 | −0.54 |
| 1.30 | −0.59 | −0.59 |
| 1.40 | −0.64 | −0.64 |
| 1.50 | −0.68 | −0.68 |
| 1.60 | −0.73 | −0.73 |
| 1.70 | −0.77 | −0.77 |
| 1.80 | −0.82 | −0.82 |
| 1.90 | −0.86 | −0.86 |
| 2.00 | −0.91 | −0.91 |
| 2.10 | −0.95 | −0.95 |
| 2.20 | −0.94 | −0.91 |
| 2.30 | −0.38 | −0.16 |
| 2.40 | 1.35 | 1.69 |
| 2.50 | 2.52 | 2.50 |
| 2.60 | 0.51 | 0.37 |
| 2.70 | −0.71 | −0.86 |
| 2.80 | −1.01 | −1.10 |
| 2.90 | −1.21 | −1.25 |
| 3.00 | −1.30 | −1.32 |
| 3.10 | −1.33 | −1.36 |
| 3.20 | −1.28 | −1.31 |
| 3.30 | −0.90 | −0.87 |
| 3.40 | 0.27 | 0.47 |
| 3.50 | 1.85 | 2.20 |
| 3.60 | 2.67 | 2.90 |
| 3.70 | 2.26 | 2.24 |
| 3.80 | 1.47 | 1.28 |
| 3.90 | 1.07 | 0.85 |
| 4.00 | 0.92 | 0.73 |
| 4.10 | 0.74 | 0.62 |
| 4.20 | 0.53 | 0.48 |
| 4.30 | 0.34 | 0.36 |
| 4.40 | 0.07 | 0.13 |
| 4.50 | −0.41 | −0.34 |
| 4.60 | −0.95 | −0.89 |
| 4.70 | −1.32 | −1.28 |
| 4.80 | −1.45 | −1.44 |
| 4.90 | −1.22 | −1.18 |
| 5.00 | −0.77 | −0.70 |
| 5.10 | −0.71 | −0.79 |
| 5.20 | −0.67 | −0.89 |
| 5.30 | −0.56 | −0.75 |
| 5.40 | −0.48 | −0.57 |
| 5.50 | −0.31 | −0.28 |
| 5.60 | −0.07 | 0.05 |
| 5.70 | 0.00 | 0.15 |
| 5.80 | −0.26 | −0.13 |
| 5.90 | −0.52 | −0.43 |
| 6.00 | −0.39 | −0.32 |
| 6.10 | 0.19 | 0.25 |
| 6.20 | 1.00 | 1.01 |
| 6.30 | 1.58 | 1.48 |
| 6.40 | 1.65 | 1.47 |
| 6.50 | 1.27 | 1.09 |
| 6.60 | 0.66 | 0.52 |
| 6.70 | 0.02 | −0.09 |
| 6.80 | −0.46 | −0.57 |
| 6.90 | −0.68 | −0.79 |
| 7.00 | −0.58 | −0.69 |
| 7.10 | −0.18 | −0.29 |
| 7.20 | 0.29 | 0.20 |
| 7.30 | 0.56 | 0.51 |
| 7.40 | 0.64 | 0.65 |
| 7.50 | 0.71 | 0.79 |
| 7.60 | 0.76 | 0.92 |
| 7.70 | 0.61 | 0.81 |
| 7.80 | 0.23 | 0.42 |
| 7.90 | −0.18 | −0.04 |
| 8.00 | −0.45 | −0.36 |

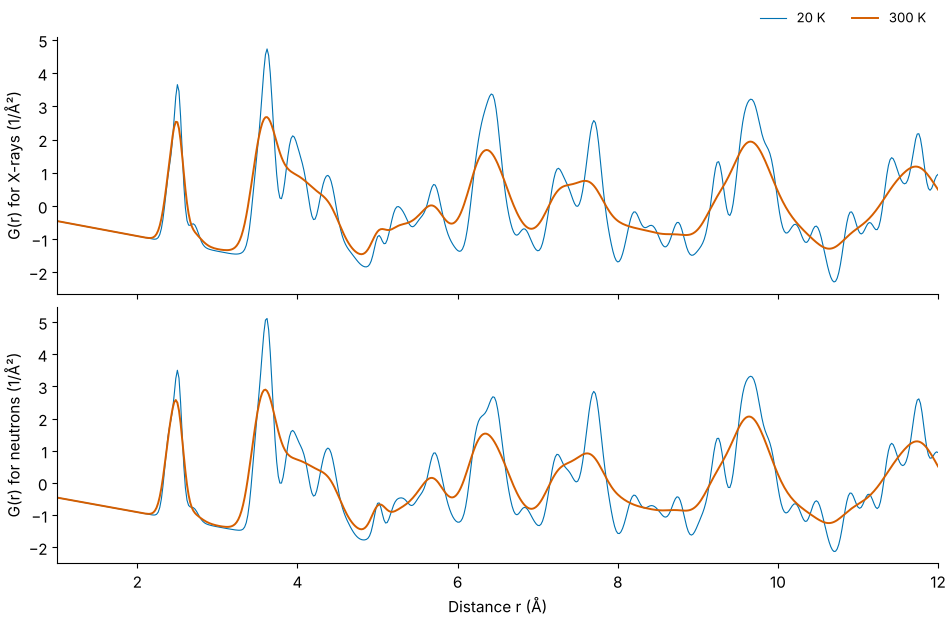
The reduced pair distribution function of S230 at 20 and 300 K, weighted for X-rays and for neutrons. The peaks' widths come from harmonic vibration alone, with no instrument's blur.

#### Kinetic energies and isotopes

An atom's kinetic energy K is half of its share of every mode's energy, and its mean force constant is its mass times its mean square angular frequency. K exceeds the classical 3kT/2 by an amount that, when hot, goes as the force constant over the mass, so among one element's sites the stiffest draws the heavy isotopes most. Modes too soft to count elsewhere are given their classical energy here. For a nominal isotope one unit heavier than the element's mean mass m, whether or not it has one, ln β = (K/kT − 3/2)/(m + 1), to first order in the mass. For the first site below at 300 K that is (42.918/25.852 − 1.5)/(52.00 + 1) = 3.02×10⁻³. Between two phases at equilibrium the difference of their 1000 ln β is the vibrational part of the fractionation, per thousand. In the heaviest elements the nucleus's size matters more.

| Element | Atoms | Nearest neighbour (Å) | K at 20 K (meV) | K at 300 K | K at 600 K | Force constant (N/m) | 1000 ln β at 300 K | At 600 K |
| --- | --- | --- | --- | --- | --- | --- | --- | --- |
| Cr | 1 | 2.508 | 21.179 | 42.918 | 79.666 | 175 | 3.02 | 0.77 |
| Cr | 1 | 2.485 | 21.796 | 43.169 | 79.796 | 186 | 3.20 | 0.82 |
| Cr | 1 | 2.499 | 21.270 | 42.968 | 79.693 | 177 | 3.06 | 0.78 |
| Cr | 1 | 2.486 | 21.817 | 43.177 | 79.801 | 186 | 3.21 | 0.82 |
| Cr | 1 | 2.494 | 21.379 | 43.021 | 79.720 | 180 | 3.10 | 0.79 |
| Cr | 1 | 2.481 | 21.833 | 43.182 | 79.803 | 187 | 3.21 | 0.82 |
| Cr | 1 | 2.498 | 21.276 | 42.970 | 79.693 | 177 | 3.06 | 0.78 |
| Cr | 1 | 2.481 | 21.816 | 43.176 | 79.800 | 186 | 3.21 | 0.82 |
| Cu | 1 | 2.358 | 11.612 | 40.263 | 78.306 | 76 | 0.89 | 0.22 |
| Cu | 1 | 2.349 | 11.308 | 40.260 | 78.306 | 76 | 0.89 | 0.22 |
| Cu | 1 | 2.359 | 11.622 | 40.264 | 78.307 | 76 | 0.89 | 0.23 |
| Cu | 1 | 2.361 | 11.946 | 40.304 | 78.327 | 78 | 0.91 | 0.23 |
| Zn | 1 | 2.392 | 14.310 | 40.939 | 78.651 | 114 | 1.26 | 0.32 |
| Zn | 1 | 2.391 | 14.314 | 40.945 | 78.654 | 114 | 1.26 | 0.32 |
| Zn | 1 | 2.386 | 14.329 | 40.955 | 78.659 | 115 | 1.27 | 0.32 |
| Zn | 1 | 2.387 | 14.321 | 40.949 | 78.656 | 115 | 1.26 | 0.32 |
| Br | 1 | 2.404 | 10.810 | 40.124 | 78.236 | 87 | 0.64 | 0.16 |
| Br | 1 | 2.502 | 11.759 | 40.173 | 78.260 | 90 | 0.67 | 0.17 |
| Br | 1 | 2.498 | 11.693 | 40.171 | 78.259 | 89 | 0.67 | 0.17 |
| Br | 1 | 2.358 | 11.568 | 40.179 | 78.264 | 90 | 0.67 | 0.17 |
| Br | 1 | 2.392 | 11.618 | 40.180 | 78.264 | 90 | 0.67 | 0.17 |
| Br | 1 | 2.424 | 11.189 | 40.074 | 78.210 | 83 | 0.62 | 0.16 |
| Br | 1 | 2.506 | 11.751 | 40.162 | 78.255 | 89 | 0.66 | 0.17 |
| Br | 1 | 2.506 | 11.639 | 40.143 | 78.245 | 88 | 0.65 | 0.16 |
| Br | 1 | 2.403 | 10.814 | 40.125 | 78.237 | 87 | 0.64 | 0.16 |
| Br | 1 | 2.501 | 11.761 | 40.174 | 78.261 | 90 | 0.67 | 0.17 |
| Br | 1 | 2.499 | 11.682 | 40.168 | 78.258 | 89 | 0.66 | 0.17 |
| Br | 1 | 2.349 | 11.624 | 40.196 | 78.273 | 91 | 0.68 | 0.17 |
| Br | 1 | 2.391 | 11.687 | 40.197 | 78.273 | 91 | 0.68 | 0.17 |
| Br | 1 | 2.430 | 11.262 | 40.095 | 78.221 | 84 | 0.63 | 0.16 |
| Br | 1 | 2.506 | 11.759 | 40.163 | 78.255 | 89 | 0.66 | 0.17 |
| Br | 1 | 2.507 | 11.639 | 40.141 | 78.244 | 87 | 0.65 | 0.16 |
| Br | 1 | 2.404 | 10.810 | 40.124 | 78.237 | 87 | 0.64 | 0.16 |
| Br | 1 | 2.504 | 11.574 | 40.138 | 78.242 | 87 | 0.65 | 0.16 |
| Br | 1 | 2.494 | 11.933 | 40.224 | 78.286 | 93 | 0.69 | 0.17 |
| Br | 1 | 2.359 | 11.584 | 40.185 | 78.267 | 90 | 0.67 | 0.17 |
| Br | 1 | 2.386 | 11.757 | 40.214 | 78.282 | 92 | 0.69 | 0.17 |
| Br | 1 | 2.437 | 11.346 | 40.114 | 78.230 | 86 | 0.64 | 0.16 |
| Br | 1 | 2.506 | 11.763 | 40.164 | 78.256 | 89 | 0.66 | 0.17 |
| Br | 1 | 2.508 | 11.623 | 40.137 | 78.242 | 87 | 0.65 | 0.16 |
| Br | 1 | 2.403 | 10.809 | 40.123 | 78.236 | 86 | 0.64 | 0.16 |
| Br | 1 | 2.503 | 11.568 | 40.136 | 78.242 | 87 | 0.65 | 0.16 |
| Br | 1 | 2.494 | 11.946 | 40.226 | 78.287 | 93 | 0.69 | 0.17 |
| Br | 1 | 2.361 | 11.557 | 40.177 | 78.263 | 90 | 0.67 | 0.17 |
| Br | 1 | 2.387 | 11.699 | 40.201 | 78.275 | 91 | 0.68 | 0.17 |
| Br | 1 | 2.433 | 11.290 | 40.096 | 78.221 | 84 | 0.63 | 0.16 |
| Br | 1 | 2.506 | 11.752 | 40.163 | 78.255 | 89 | 0.66 | 0.17 |
| Br | 1 | 2.507 | 11.625 | 40.139 | 78.243 | 87 | 0.65 | 0.16 |
| I | 1 | 2.517 | 7.489 | 39.441 | 77.890 | 67 | 0.20 | 0.05 |
| I | 1 | 2.669 | 7.817 | 39.390 | 77.863 | 62 | 0.19 | 0.05 |
| I | 1 | 2.513 | 7.646 | 39.466 | 77.902 | 70 | 0.21 | 0.05 |
| I | 1 | 2.734 | 7.732 | 39.355 | 77.846 | 58 | 0.17 | 0.04 |
| I | 1 | 2.511 | 7.650 | 39.469 | 77.904 | 70 | 0.21 | 0.05 |
| I | 1 | 2.667 | 7.817 | 39.391 | 77.864 | 62 | 0.19 | 0.05 |
| I | 1 | 2.516 | 7.493 | 39.444 | 77.892 | 68 | 0.20 | 0.05 |
| I | 1 | 2.628 | 7.719 | 39.419 | 77.878 | 65 | 0.19 | 0.05 |

### Limits

As a test, six supercells were drawn from the harmonic phonons' own distribution of displacements, with zero-point motion. This is the rms force that the harmonic constants miss in them, as a share of the whole, at the first of 100, 300 and 600 K where it passes 40%. The test's supercell is smaller than the phonons', and has harmonic constants of its own. A large share need not shift an element's mean frequency much.

| T (K) | All atoms of S230 | Cr | Cu | Zn | Br | I |
| --- | --- | --- | --- | --- | --- | --- |
| 300 | 27% | 21% | 45% | 31% | 25% | 38% |

The motion is harmonic, so the peaks are symmetric. These values have no error bar of their own. The potential has no spins, so magnetic order, its heat capacity and its coupling to the lattice are left out. For Cu in S230 45% of the rms force isn't harmonic at 300 K, so that element's motion is rough from there. No separate long-range electric term is added to the phonons, so the splitting of longitudinal from transverse optical modes is missing at Γ and rough near it.

## Optical properties of ZnCr2CuI2Br8 in polymorph S230

It is one ordered structure, in space group Cm.

#### Set-up

The cell has 56 atoms, and these vectors in Å, which fix the axes x, y and z and all fractional coordinates: a₁ = (7.7526, -0.0067, -0.0098); a₂ = (3.4537, 14.1912, -0.0057); a₃ = (0.0126, 3.7572, 14.3489). The ground state is that of r²SCAN+rVV10 in VASP, at 600 eV on a 3×2×2 mesh, with 484 valence electrons. A Hubbard U − J of 2.2 eV on the d shell of Cr is added, as calculated in VASP for this composition, chosen within the range tried to match HSE06's moment, and the structure is kept as it was relaxed, without a U and with the relaxation's own spins. That relaxation ended with no gap. The spins are parallel, as in the relaxation, which need not be the lowest order.

```
       N       E                     dE             d eps       ncg     rms          rms(c)
DAV:   1     0.859566505874E+04    0.85957E+04   -0.18507E+05 11265   0.197E+03
DAV:   2     0.152582507610E+04   -0.70698E+04   -0.66485E+04 14340   0.821E+02
DAV:   3    -0.499914753814E+03   -0.20257E+04   -0.18959E+04 17520   0.476E+02
DAV:   4    -0.924294106541E+03   -0.42438E+03   -0.40296E+03 20160   0.294E+02
DAV:   5    -0.996532755226E+03   -0.72239E+02   -0.69949E+02 20160   0.147E+02
DAV:   6    -0.100914764054E+04   -0.12615E+02   -0.12230E+02 20160   0.747E+01    0.572E+01
DAV:   7    -0.846218348516E+03    0.16293E+03   -0.19352E+02 18510   0.105E+02    0.285E+01
DAV:   8    -0.853865135968E+03   -0.76468E+01   -0.35845E+01 19980   0.352E+01    0.260E+01
DAV:   9    -0.855972898210E+03   -0.21078E+01   -0.80098E+00 19110   0.181E+01    0.170E+01
DAV:  10    -0.856499748024E+03   -0.52685E+00   -0.35293E+00 19260   0.137E+01    0.957E+00
DAV:  11    -0.856860888235E+03   -0.36114E+00   -0.29266E+00 20160   0.891E+00    0.415E+00
DAV:  12    -0.857030161051E+03   -0.16927E+00   -0.49856E-01 17895   0.701E+00    0.201E+00
DAV:  13    -0.857037715484E+03   -0.75544E-02   -0.93845E-02 19635   0.201E+00    0.146E+00
DAV:  14    -0.857036934043E+03    0.78144E-03   -0.36155E-02 18555   0.148E+00    0.928E-01
DAV:  15    -0.857036290536E+03    0.64351E-03   -0.47888E-02 19455   0.111E+00    0.420E-01
DAV:  16    -0.857036872983E+03   -0.58245E-03   -0.92242E-03 18930   0.766E-01    0.259E-01
DAV:  17    -0.857036720524E+03    0.15246E-03   -0.23045E-03 17415   0.359E-01    0.135E-01
DAV:  18    -0.857036791085E+03   -0.70561E-04   -0.77972E-04 18195   0.175E-01    0.743E-02
DAV:  19    -0.857036789361E+03    0.17247E-05   -0.22697E-04 16350   0.927E-02    0.531E-02
DAV:  20    -0.857036763784E+03    0.25576E-04   -0.73619E-05 11610   0.709E-02    0.408E-02
DAV:  21    -0.857036706262E+03    0.57523E-04   -0.36262E-05  9210   0.615E-02    0.167E-02
DAV:  22    -0.857036697440E+03    0.88217E-05   -0.38595E-05  9375   0.446E-02
   1 F= -.85703670E+03 E0= -.85702987E+03  d E =-.136519E-01  mag=    23.9394
```

Its density was then held while many empty bands were found on other meshes. ε₂ is the sum of the squared dipoles of all the vertical transitions at each energy, broadened by Gaussians of 0.1 eV, since tetrahedra need too much memory in so large a cell. This treats electrons and holes as independent, so it has no excitons, no local fields and no transitions that need a phonon. These are the optical run's main settings.

```
ENCUT = 600
NBANDS = 685
ISMEAR = 0
SIGMA = 0.1
ISPIN = 2
LDAU = True
LDAUL = 2 -1 -1 -1 -1
LDAUU = 2.2 0.0 0.0 0.0 0.0
METAGGA = R2SCAN
LUSE_VDW = True
BPARAM = 11.95
CPARAM = 0.0093
ICHARG = 11
LOPTICS = True
OMEGAMAX = 120
NEDOS = 12001
CSHIFT = 1e-06
```

#### Convergence

Both meshes are moved off Γ by half a step, along each axis that has more than one point. A point that lies right on a light band's edge gives that edge too much weight. Here the edge isn't at Γ, so the mesh whose least direct gap is nearer the true one may overshoot, and the other fall short.

On the 1×1×1 mesh VASP's real part begins with the static tensor:

```
  frequency dependent      REAL DIELECTRIC FUNCTION (independent particle, no local field effects) density-density
     E(ev)        X           Y           Z
    0.000000    6.941050    7.083160    5.767726
```

On the 2×2×1 mesh VASP's real part begins with the static tensor:

```
  frequency dependent      REAL DIELECTRIC FUNCTION (independent particle, no local field effects) density-density
     E(ev)        X           Y           Z
    0.000000   14.884223   51.079908    6.730696
```

| Mesh | Distinct points | Bands | Complete to (eV) | Least direct gap (eV) | ε₁(0) along x | Along y | Along z | Mean |
| --- | --- | --- | --- | --- | --- | --- | --- | --- |
| 1×1×1 | 1 | 720 | 24.32 | 0.249 | 6.102 | 6.885 | 5.722 | 6.236 |
| 2×2×1 | 2 | 720 | 24.24 | 0.068 | 10.487 | 45.448 | 6.355 | 20.763 |

A run is complete up to its top band's lowest level, measured from the valence top. VASP rounds the number of bands up to suit its processors, so two meshes can have unlike numbers. The finer mesh is the one used from here on. As a check, the static limit was also summed directly from the dipoles at the mesh's points, as ε = 1 + (8π e²/V) Σ w r²/ΔE, where r² is the squared dipole as a mean over x, y and z, with e² = 14.400 eV Å, V = 1579.03 Å³ and w each point's weight with its spins. That gives 20.844, against 24.232 from VASP. Up to 22 eV, where both runs are complete, this sum is 6.195 on the coarser mesh and 20.805 on the finer. The table shows how this sum and the oscillator strengths build up with the transitions' energy.

| Up to (eV) | ε₁(0) so far | Electrons' worth of strength |
| --- | --- | --- |
| 1 | 16.614 | 0.75 |
| 2 | 17.135 | 2.26 |
| 3 | 17.499 | 4.83 |
| 4 | 17.934 | 11.05 |
| 5 | 18.307 | 19.71 |
| 6 | 18.694 | 33.33 |
| 7 | 18.957 | 46.05 |
| 8 | 19.250 | 65.11 |
| 10 | 19.854 | 121.38 |
| 12 | 20.317 | 184.60 |
| 14 | 20.570 | 232.81 |
| 16 | 20.682 | 261.27 |
| 18 | 20.742 | 281.02 |
| 20 | 20.781 | 296.85 |
| 22 | 20.805 | 309.12 |
| 24 | 20.821 | 318.54 |
| 26 | 20.830 | 325.15 |
| 28 | 20.834 | 328.36 |
| 30 | 20.835 | 329.19 |
| all | 20.844 | 351.92 |

A complete set of bands would give about the cell's 484 electrons, so 132 are missing, all in transitions above 24.24 eV. One electron's strength at the energy ΔE adds (4π e² ħ²/mV)/ΔE² = 0.87 eV²/ΔE² to the static permittivity. So the permittivity here is too low, by at most 132 × 0.87/24.24² = 0.20, and by less as far as those transitions lie higher.

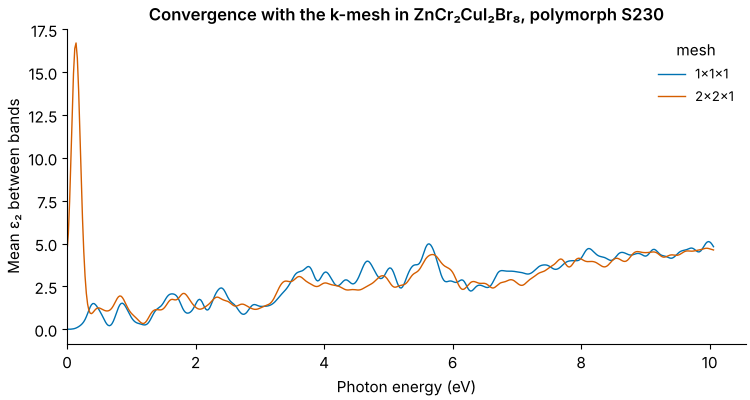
The mean ε₂ of transitions between bands on each k-mesh, as calculated, with no shift and no further smoothing.

#### The gap

The band edges were sought on the finer mesh and in a further run at the held density, at Γ and at the point of that mesh's least direct gap. These are VASP's levels in eV round the gap, where the edges and the least direct gap lie.

```
 spin component 1
 k-point     1 :      -0.2500    0.2500    0.0000
  band No.  band energies     occupation
    253       1.5746      1.00000
    254       1.6565      0.97194
    255       1.8423      0.00000
    256       2.2949      0.00000
 spin component 2
 k-point     1 :      -0.2500    0.2500    0.0000
  band No.  band energies     occupation
    229       1.5490      1.00000
    230       1.6153      1.00000
    231       1.6835      0.02806
    232       2.2493      0.00000
```

So r²SCAN+rVV10+U has the valence top at (-0.25, 0.25, 0), spin 1 and the conduction bottom at (-0.25, 0.25, 0), spin 2, and its gap is 1.6835 − 1.6565 = 0.027 eV. The least direct gap is 0.068 eV, at (-0.25, 0.25, 0), spin 2.

The gap wasn't corrected in a hybrid functional, because its starting point had no gap on its coarser mesh. All that follows has r²SCAN+rVV10+U's gap, which is probably too narrow.

The run with spin–orbit coupling gave no result, because its starting point had no gap on its coarser mesh.

#### Which transitions are allowed

A transition's oscillator strength along an axis is f = ΔE |r|² / (ħ²/2m), with r the dipole between its two states, read from VASP's file WAVEDER. It is added up over degenerate levels, for one spin. ħ²/2m is 3.810 eV Å². Here and below, physical constants are CODATA's. V1 is the highest filled band and C1 the lowest empty one. Here a transition counts as allowed if f reaches 0.05 along some axis, as forbidden if it stays under 0.001, and as weak in between. These are the lowest at the points of the further run, among those from at most the 11 highest filled bands to at most the 7 lowest empty ones, with r²SCAN+rVV10+U's own energies.

At (-0.25, 0.25, 0):

| ΔE (eV) | Spin | From | To | r² along x, y, z (Å²) | f along x | f along y | f along z | Kind |
| --- | --- | --- | --- | --- | --- | --- | --- | --- |
| 0.068 | 2 | V1 (Cu d 52%, I p 32% and Br p 12%) | C1 (I p 68%, Cu d 16% and Br p 13%) | 0.0194, 0.1017, 0.0001 | 0.0003 | 0.0018 | 0.0000 | weak |
| 0.135 | 2 | V2 (Cu d 45%, I p 36% and Br p 17%) | C1 (I p 68%, Cu d 16% and Br p 13%) | 0.1739, 32.4090, 0.0686 | 0.0061 | 1.1441 | 0.0024 | allowed |
| 0.175 | 2 | V3 (Cu d 47%, I p 33% and Br p 18%) | C1 (I p 68%, Cu d 16% and Br p 13%) | 0.0001, 0.0041, 0.0000 | 0.0000 | 0.0002 | 0.0000 | forbidden |
| 0.186 | 1 | V1 (Cu d 50%, I p 32% and Br p 13%) | C1 (I p 64%, Cu d 18% and Br p 13%) | 0.0029, 0.0120, 0.0000 | 0.0001 | 0.0006 | 0.0000 | forbidden |
| 0.268 | 1 | V2 (Cu d 44%, I p 33% and Br p 18%) | C1 (I p 64%, Cu d 18% and Br p 13%) | 0.0303, 2.1782, 0.0138 | 0.0021 | 0.1530 | 0.0010 | allowed |
| 0.297 | 2 | V4 (Cu d 50%, I p 36% and Br p 10%) | C1 (I p 68%, Cu d 16% and Br p 13%) | 0.0000, 0.0003, 0.0000 | 0.0000 | 0.0000 | 0.0000 | forbidden |
| 0.324 | 1 | V3 (Cu d 45%, I p 32% and Br p 18%) | C1 (I p 64%, Cu d 18% and Br p 13%) | 0.0001, 0.0002, 0.0000 | 0.0000 | 0.0000 | 0.0000 | forbidden |
| 0.409 | 1 | V4 (Cu d 48%, I p 36% and Br p 10%) | C1 (I p 64%, Cu d 18% and Br p 13%) | 0.0000, 0.0001, 0.0000 | 0.0000 | 0.0000 | 0.0000 | forbidden |
| 0.438 | 2 | V5 (Cu d 44%, I p 28% and Br p 24%) | C1 (I p 68%, Cu d 16% and Br p 13%) | 0.0001, 0.0001, 0.0000 | 0.0000 | 0.0000 | 0.0000 | forbidden |
| 0.468 | 2 | V6 (Cu d 61%, I p 25% and Br p 11%) | C1 (I p 68%, Cu d 16% and Br p 13%) | 0.0003, 0.0011, 0.0001 | 0.0000 | 0.0001 | 0.0000 | forbidden |
| 0.482 | 2 | V7 (Cu d 52%, I p 27% and Br p 16%) | C1 (I p 68%, Cu d 16% and Br p 13%) | 0.0001, 0.0003, 0.0000 | 0.0000 | 0.0000 | 0.0000 | forbidden |
| 0.515 | 2 | V8 (Cu d 47%, I p 39% and Br p 11%) | C1 (I p 68%, Cu d 16% and Br p 13%) | 0.0005, 0.0013, 0.0000 | 0.0001 | 0.0002 | 0.0000 | forbidden |

At Γ:

| ΔE (eV) | Spin | From | To | r² along x, y, z (Å²) | f along x | f along y | f along z | Kind |
| --- | --- | --- | --- | --- | --- | --- | --- | --- |
| 0.249 | 2 | V1 (Cu d 46%, I p 30% and Br p 22%) | C1 (I p 72%, Cu d 14% and Br p 12%) | 0.0160, 0.2664, 0.0000 | 0.0010 | 0.0174 | 0.0000 | weak |
| 0.322 | 2 | V2+3 (Cu d 51%, I p 30% and Br p 15%) | C1 (I p 72%, Cu d 14% and Br p 12%) | 0.0001, 0.0029, 0.0000 | 0.0000 | 0.0003 | 0.0000 | forbidden |
| 0.359 | 1 | V1 (Cu d 46%, I p 29% and Br p 23%) | C1 (I p 69%, Cu d 17% and Br p 10%) | 0.0236, 0.3910, 0.0000 | 0.0022 | 0.0368 | 0.0000 | weak |
| 0.394 | 2 | V4+5 (Cu d 50%, I p 29% and Br p 17%) | C1 (I p 72%, Cu d 14% and Br p 12%) | 0.0225, 0.4105, 0.0000 | 0.0023 | 0.0425 | 0.0000 | weak |
| 0.398 | 2 | V6 (Cu d 47%, I p 26% and Br p 22%) | C1 (I p 72%, Cu d 14% and Br p 12%) | 0.0663, 1.0888, 0.0000 | 0.0069 | 0.1137 | 0.0000 | allowed |
| 0.415 | 1 | V2+3 (Cu d 51%, I p 27% and Br p 17%) | C1 (I p 69%, Cu d 17% and Br p 10%) | 0.0000, 0.0012, 0.0000 | 0.0000 | 0.0001 | 0.0000 | forbidden |
| 0.504 | 1 | V4+5 (Cu d 47%, I p 32% and Br p 16%) | C1 (I p 69%, Cu d 17% and Br p 10%) | 0.0001, 0.0040, 0.0000 | 0.0000 | 0.0005 | 0.0000 | forbidden |
| 0.528 | 1 | V6 (Cu d 42%, Br p 25% and I p 23%) | C1 (I p 69%, Cu d 17% and Br p 10%) | 0.0590, 0.9939, 0.0000 | 0.0082 | 0.1377 | 0.0000 | allowed |
| 0.679 | 2 | V7 (Cu d 46%, I p 40% and Br p 13%) | C1 (I p 72%, Cu d 14% and Br p 12%) | 0.0000, 0.0000, 0.0000 | 0.0000 | 0.0000 | 0.0000 | forbidden |
| 0.748 | 2 | V8 (Cu d 49%, I p 33% and Br p 14%) | C1 (I p 72%, Cu d 14% and Br p 12%) | 0.0000, 0.0000, 0.0000 | 0.0000 | 0.0000 | 0.0000 | forbidden |
| 0.752 | 2 | V9+10 (Cu d 50%, I p 23% and Br p 22%) | C1 (I p 72%, Cu d 14% and Br p 12%) | 0.0001, 0.0000, 0.0003 | 0.0000 | 0.0000 | 0.0001 | forbidden |
| 0.797 | 1 | V7 (Cu d 46%, I p 37% and Br p 12%) | C1 (I p 69%, Cu d 17% and Br p 10%) | 0.0000, 0.0000, 0.0000 | 0.0000 | 0.0000 | 0.0000 | forbidden |

The lowest transition, at (-0.25, 0.25, 0), goes from Cu d 52%, I p 32% and Br p 12% to I p 68%, Cu d 16% and Br p 13%. It is weak, with f = 0.002 along y. The lowest allowed one at the points listed lies 0.067 eV higher, at (-0.25, 0.25, 0).

#### The spectrum

These are rows of VASP's imaginary part, every 0.1 eV and then every 0.5, on the 2×2×1 mesh, from just under the gap, before any shift.

```
  frequency dependent IMAGINARY DIELECTRIC FUNCTION (independent particle, no local field effects) density-density
     E(ev)      X         Y         Z
    0.000000    0.000000   -0.000000    0.000000
    0.100000    7.335687   35.419174    0.572375
    0.200000    4.852407   24.263058    0.419512
    0.300000    1.162578    7.111254    0.188064
    0.400000    0.939982    7.996936    0.316812
    0.500000    1.269131    4.971709    1.104873
    0.600000    0.853070    2.943845    1.488208
    0.700000    0.700694    2.038830    1.080337
    0.800000    1.216348    1.635307    1.658612
    0.900000    1.247656    1.671314    1.317399
    1.000000    0.834909    1.857805    0.426839
    1.100000    0.658462    1.529816    0.182257
    1.200000    0.683788    0.599433    0.218811
    1.300000    1.870076    0.595732    0.423972
    1.400000    2.035152    0.859878    0.515108
    1.500000    1.521132    0.821189    1.185397
    1.600000    1.452346    1.051646    2.412176
    1.700000    1.497836    1.365299    2.262954
    1.800000    1.848042    2.006131    2.226319
    1.900000    1.570284    1.756069    2.119048
    2.000000    0.932434    1.413835    1.796210
    2.100000    0.781624    1.136730    1.808315
    2.200000    1.214612    1.227445    1.903823
    2.300000    1.955784    1.563183    2.085828
    2.400000    2.071445    1.434835    1.996107
    2.500000    1.783278    1.044669    2.086127
    2.600000    1.265978    0.807169    2.092789
    2.700000    1.195706    1.036853    2.334495
    2.800000    1.281823    1.148216    1.777848
    2.900000    1.307128    1.095256    1.246474
    3.000000    1.180686    1.525207    1.166165
    3.100000    1.177691    1.909522    1.251775
    3.200000    1.599288    1.990526    1.820197
    3.300000    2.107246    2.581447    3.139155
    3.400000    2.759326    2.997572    3.085977
    3.500000    2.510172    3.242666    2.773360
    3.600000    2.478198    4.193394    2.564329
    3.700000    2.240600    3.860669    2.563980
    3.800000    2.048112    3.142212    2.714278
    3.900000    2.328491    2.774813    2.397456
    4.000000    2.834245    2.743327    2.533459
    4.100000    2.718362    2.829759    2.298028
    4.200000    2.564502    2.751805    2.331716
    4.300000    2.328646    2.470322    2.389148
    4.400000    2.152081    2.261772    2.469170
    4.500000    2.060046    2.263034    2.618521
    4.600000    2.181879    2.207681    2.750053
    4.700000    2.336966    2.448224    2.928097
    4.800000    2.332067    3.727523    2.502218
    4.900000    2.104544    5.013165    2.342145
    5.000000    1.728177    3.983262    2.748466
    5.100000    1.620866    2.659786    3.033000
    5.200000    1.790190    2.694052    3.295477
    5.300000    2.172299    2.862625    3.200145
    5.400000    2.996471    3.694093    2.870715
    5.500000    3.803478    4.034088    2.910908
    5.600000    5.056801    3.277090    4.242361
    5.700000    5.574075    2.786023    4.659231
    5.800000    4.849211    3.324927    3.788707
    5.900000    3.923233    3.912352    3.042976
    6.000000    3.373775    3.663408    2.960778
    6.100000    2.795019    2.513752    2.349446
    6.200000    2.947328    1.939787    2.389778
    6.300000    3.388275    2.244457    2.727708
    6.400000    3.264897    2.235967    2.620292
    6.500000    3.265538    2.232370    2.551766
    6.600000    3.099538    1.873441    2.377510
    6.700000    3.092186    1.862169    2.790093
    6.800000    3.212689    2.135147    2.914096
    6.900000    3.576464    2.381875    2.544253
    7.000000    3.207971    2.440673    2.349008
    7.100000    2.708309    2.339154    2.682411
    7.200000    2.807970    2.578901    3.309309
    7.300000    3.353298    2.522809    3.614797
    7.400000    3.613974    2.865882    3.568920
    7.500000    3.884169    3.364942    3.599118
    7.600000    3.734552    3.970119    4.028431
    7.700000    3.365256    5.009644    4.088006
    7.800000    3.093589    4.127396    3.776114
    7.900000    3.935342    3.983224    4.045467
    8.000000    4.912830    3.887212    3.690979
    8.100000    4.781408    3.757895    3.504073
    8.200000    4.509285    3.780534    3.533881
    8.300000    4.187410    3.605679    3.456253
    8.400000    4.141700    3.389590    3.684065
    8.500000    4.606020    3.559633    4.026395
    8.600000    4.655109    3.497926    4.198024
    8.700000    4.355165    3.427478    4.365096
    8.800000    4.813947    3.937839    4.632457
    8.900000    4.945265    4.280119    4.461886
    9.000000    4.996647    4.272922    4.155407
    9.100000    4.947902    4.353422    4.286166
    9.200000    4.829871    4.109234    4.298582
    9.300000    4.594817    4.006303    4.075121
    9.400000    4.780302    4.156735    4.054986
    9.500000    4.581405    4.372827    4.003630
    9.600000    4.545271    4.720720    4.256006
    9.700000    4.535908    4.601217    4.489994
    9.800000    4.732827    4.572869    4.500852
    9.900000    5.080805    4.409550    4.646969
   10.000000    5.049525    4.372573    4.639738
   10.500000    4.031030    4.181283    4.326380
   11.000000    3.833044    4.121673    4.316800
   11.500000    3.509183    3.609336    3.562298
   12.000000    3.112074    3.301842    2.999210
   12.500000    2.933693    3.026113    3.070553
   13.000000    2.449425    2.628020    2.689148
   13.500000    2.161058    2.307411    2.251297
   14.000000    1.857554    1.868187    1.776831
   14.500000    1.519701    1.470054    1.587385
   15.000000    1.243294    1.203392    1.306696
   15.500000    1.105803    1.009036    1.099725
   16.000000    0.921665    0.966610    1.034387
   16.500000    0.931047    0.830579    0.899285
   17.000000    0.804861    0.772638    0.756405
   17.500000    0.735505    0.690488    0.717813
   18.000000    0.701579    0.669155    0.664308
   18.500000    0.688413    0.579166    0.644996
   19.000000    0.633448    0.559035    0.546896
   19.500000    0.519177    0.441636    0.500730
   20.000000    0.476374    0.457148    0.510945
   20.500000    0.403181    0.414189    0.451241
   21.000000    0.381684    0.373995    0.416042
   21.500000    0.339917    0.386228    0.362188
   22.000000    0.314396    0.321743    0.338064
   22.500000    0.298423    0.313639    0.316323
   23.000000    0.285764    0.266511    0.291949
   23.500000    0.246752    0.258473    0.253744
   24.000000    0.222277    0.234023    0.253937
```

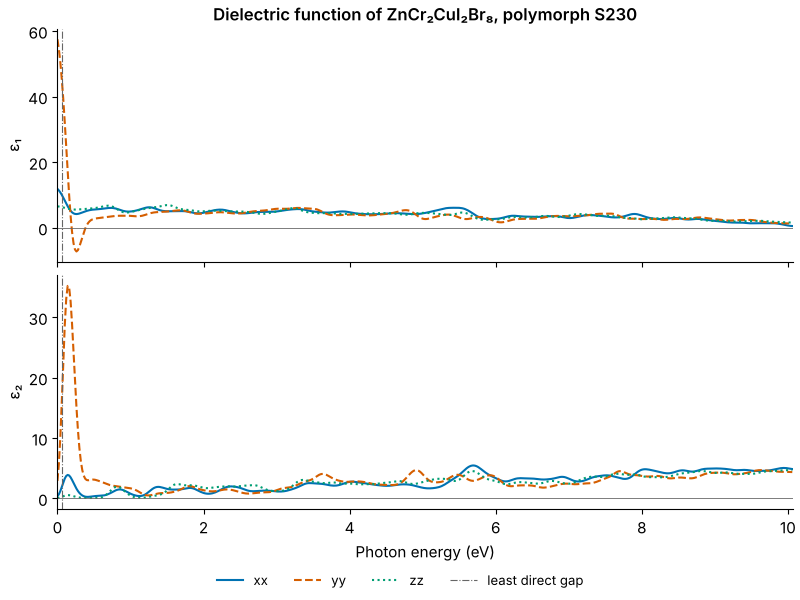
The real (top) and imaginary (bottom) diagonal parts of the dielectric tensor from independent transitions in r²SCAN+rVV10+U, with no correction to its gap, smoothed by 0.05 eV.

The table gives the tensor that results, in the axes above, each value as a mean over 0.02 eV. The complex index is n + ik = √ε, the absorption coefficient is α = 4πk/λ, and the reflectance face on is |(√ε − 1)/(√ε + 1)|². In the table n, k and α are those of the mean of the tensor's diagonal, and R is the mean over its three principal polarisations.

| Energy (eV) | ε₁ xx | ε₁ yy | ε₁ zz | ε₁ xy | ε₁ xz | ε₁ yz | ε₂ xx | ε₂ yy | ε₂ zz | ε₂ xy | ε₂ xz | ε₂ yz | n | k | α (1/µm) | R (%) |
| --- | --- | --- | --- | --- | --- | --- | --- | --- | --- | --- | --- | --- | --- | --- | --- | --- |
| 0.0 | 12.69 | 62.42 | 6.66 | 12.92 | 2.27 | 2.04 | 0.00 | 0.00 | 0.00 | 0.00 | 0.00 | 0.00 | 5.221 | 0.000 | 0.00 | 35.1 |
| 0.1 | 8.49 | 35.61 | 6.11 | 5.26 | 0.87 | 0.46 | 4.71 | 39.39 | 0.65 | 8.84 | 1.54 | 1.27 | 4.425 | 1.686 | 1.71 | 34.3 |
| 0.2 | 4.09 | -7.64 | 5.53 | -3.45 | -0.55 | -0.43 | 3.14 | 30.89 | 0.45 | 5.48 | 1.01 | 0.38 | 2.467 | 2.329 | 4.72 | 33.4 |
| 0.3 | 4.28 | -6.30 | 5.60 | -2.34 | -0.51 | 0.00 | 0.68 | 5.51 | 0.11 | 0.53 | 0.22 | 0.01 | 1.343 | 0.782 | 2.38 | 32.2 |
| 0.4 | 5.23 | 1.61 | 5.80 | -0.61 | -0.26 | 0.06 | 0.16 | 2.68 | 0.07 | 0.08 | -0.01 | 0.25 | 2.065 | 0.234 | 0.95 | 15.7 |
| 0.5 | 5.61 | 2.80 | 5.95 | -0.19 | -0.03 | -0.16 | 0.41 | 3.25 | 0.07 | 0.56 | -0.10 | 0.12 | 2.206 | 0.282 | 1.43 | 17.1 |
| 0.6 | 5.73 | 3.10 | 6.34 | -0.34 | 0.27 | -0.04 | 0.40 | 2.74 | 0.09 | 0.55 | -0.01 | 0.02 | 2.261 | 0.239 | 1.45 | 17.0 |
| 0.7 | 6.11 | 3.36 | 6.95 | -0.46 | 0.58 | -0.11 | 0.66 | 2.23 | 0.87 | 0.60 | 0.41 | 0.03 | 2.355 | 0.266 | 1.89 | 17.5 |
| 0.8 | 6.00 | 3.69 | 5.98 | -0.60 | 0.16 | -0.08 | 1.45 | 2.04 | 2.20 | 0.23 | 1.28 | -0.20 | 2.322 | 0.409 | 3.31 | 17.5 |
| 0.9 | 5.05 | 3.67 | 4.56 | -0.35 | -0.92 | 0.19 | 1.48 | 1.85 | 1.45 | 0.08 | 1.09 | -0.16 | 2.137 | 0.373 | 3.40 | 15.1 |
| 1.0 | 4.89 | 3.71 | 4.76 | -0.23 | -1.11 | 0.15 | 0.73 | 1.71 | 0.36 | 0.18 | 0.31 | -0.01 | 2.121 | 0.220 | 2.23 | 13.6 |
| 1.1 | 5.35 | 3.40 | 5.35 | -0.39 | -0.88 | 0.15 | 0.35 | 1.26 | 0.08 | 0.26 | 0.00 | -0.05 | 2.172 | 0.130 | 1.45 | 13.9 |
| 1.2 | 6.15 | 3.90 | 5.84 | -0.54 | -0.83 | 0.20 | 0.49 | 0.44 | 0.12 | 0.02 | -0.12 | 0.01 | 2.303 | 0.076 | 0.93 | 15.3 |
| 1.3 | 6.30 | 4.69 | 6.17 | -0.36 | -0.63 | 0.17 | 1.70 | 0.56 | 0.39 | -0.31 | -0.39 | 0.07 | 2.399 | 0.184 | 2.43 | 17.1 |
| 1.4 | 5.29 | 4.81 | 6.48 | -0.01 | -0.37 | 0.15 | 1.99 | 0.91 | 0.54 | -0.23 | -0.18 | 0.05 | 2.364 | 0.243 | 3.44 | 17.0 |
| 1.5 | 4.99 | 4.94 | 7.08 | 0.05 | -0.62 | 0.18 | 1.52 | 0.87 | 1.22 | -0.08 | -0.14 | 0.06 | 2.395 | 0.251 | 3.82 | 17.2 |
| 1.6 | 5.11 | 5.22 | 6.47 | 0.04 | -0.56 | 0.21 | 1.46 | 1.10 | 2.51 | 0.06 | -0.44 | 0.11 | 2.393 | 0.353 | 5.73 | 17.6 |
| 1.7 | 5.10 | 5.43 | 5.53 | -0.05 | -0.36 | 0.20 | 1.46 | 1.51 | 2.19 | 0.08 | -0.37 | 0.19 | 2.344 | 0.367 | 6.33 | 17.1 |
| 1.8 | 4.96 | 4.84 | 5.49 | -0.07 | -0.46 | 0.06 | 1.84 | 2.21 | 2.20 | 0.03 | -0.43 | 0.30 | 2.302 | 0.452 | 8.25 | 17.1 |
| 1.9 | 4.32 | 4.23 | 5.04 | -0.01 | -0.24 | -0.07 | 1.48 | 1.68 | 2.13 | 0.08 | -0.60 | 0.09 | 2.166 | 0.408 | 7.85 | 15.0 |
| 2.0 | 4.55 | 4.31 | 4.98 | -0.10 | -0.06 | 0.12 | 0.84 | 1.35 | 1.68 | 0.15 | -0.37 | 0.06 | 2.168 | 0.297 | 6.03 | 14.4 |
| 2.1 | 5.15 | 4.52 | 5.30 | -0.19 | -0.27 | 0.11 | 0.73 | 1.13 | 1.74 | 0.08 | -0.26 | 0.18 | 2.249 | 0.266 | 5.67 | 15.4 |
| 2.2 | 5.60 | 4.80 | 5.19 | -0.19 | -0.36 | 0.03 | 1.18 | 1.24 | 1.92 | 0.03 | -0.55 | 0.19 | 2.301 | 0.314 | 7.01 | 16.3 |
| 2.3 | 5.46 | 4.67 | 5.11 | -0.25 | 0.01 | 0.02 | 1.90 | 1.55 | 2.03 | -0.09 | -0.70 | 0.18 | 2.289 | 0.399 | 9.30 | 16.7 |
| 2.4 | 4.82 | 4.37 | 4.94 | -0.09 | 0.12 | -0.04 | 2.02 | 1.39 | 1.92 | -0.20 | -0.41 | 0.17 | 2.207 | 0.402 | 9.78 | 15.6 |
| 2.5 | 4.44 | 4.35 | 5.04 | 0.02 | 0.11 | -0.05 | 1.80 | 1.02 | 2.06 | -0.13 | -0.46 | 0.12 | 2.179 | 0.374 | 9.47 | 15.0 |
| 2.6 | 4.39 | 4.73 | 4.85 | 0.04 | 0.23 | -0.01 | 1.25 | 0.75 | 2.11 | -0.04 | -0.28 | 0.06 | 2.180 | 0.314 | 8.27 | 14.8 |
| 2.7 | 4.78 | 5.10 | 4.56 | -0.05 | 0.12 | 0.09 | 1.18 | 0.89 | 2.29 | -0.04 | -0.20 | 0.13 | 2.219 | 0.328 | 8.96 | 15.5 |
| 2.8 | 4.86 | 5.20 | 4.14 | 0.02 | 0.10 | -0.04 | 1.29 | 1.01 | 1.77 | -0.15 | -0.19 | 0.29 | 2.198 | 0.309 | 8.77 | 15.0 |
| 2.9 | 4.85 | 5.47 | 4.48 | 0.15 | 0.09 | -0.22 | 1.29 | 0.99 | 1.26 | -0.11 | -0.19 | 0.14 | 2.236 | 0.263 | 7.74 | 15.2 |
| 3.0 | 4.96 | 5.88 | 4.95 | 0.22 | 0.12 | -0.16 | 1.15 | 1.35 | 1.19 | 0.04 | -0.14 | -0.02 | 2.309 | 0.266 | 8.09 | 16.2 |
| 3.1 | 5.32 | 5.76 | 5.41 | 0.06 | 0.05 | -0.03 | 1.13 | 1.77 | 1.27 | 0.18 | -0.03 | -0.05 | 2.363 | 0.294 | 9.24 | 17.1 |
| 3.2 | 5.62 | 5.90 | 6.07 | 0.00 | -0.09 | 0.04 | 1.47 | 1.80 | 1.78 | 0.00 | -0.07 | 0.00 | 2.445 | 0.344 | 11.16 | 18.4 |
| 3.3 | 5.78 | 6.15 | 5.78 | 0.13 | -0.15 | 0.05 | 1.88 | 2.34 | 3.06 | 0.07 | -0.16 | 0.12 | 2.478 | 0.490 | 16.38 | 19.7 |
| 3.4 | 5.49 | 5.85 | 4.77 | 0.03 | -0.10 | -0.07 | 2.57 | 2.85 | 3.02 | 0.10 | -0.36 | 0.16 | 2.391 | 0.588 | 20.28 | 19.3 |
| 3.5 | 4.93 | 5.92 | 4.56 | 0.17 | 0.07 | -0.14 | 2.48 | 3.15 | 2.77 | 0.06 | -0.34 | 0.03 | 2.343 | 0.598 | 21.21 | 18.7 |
| 3.6 | 4.78 | 5.27 | 4.41 | 0.14 | 0.17 | 0.00 | 2.47 | 4.19 | 2.56 | 0.28 | -0.31 | 0.02 | 2.295 | 0.670 | 24.44 | 18.8 |
| 3.7 | 4.57 | 3.97 | 4.58 | 0.02 | 0.25 | -0.09 | 2.22 | 3.84 | 2.53 | 0.34 | -0.14 | 0.12 | 2.192 | 0.654 | 24.52 | 17.7 |
| 3.8 | 4.79 | 3.81 | 4.28 | -0.16 | 0.12 | -0.15 | 2.06 | 3.10 | 2.71 | 0.33 | 0.01 | -0.03 | 2.160 | 0.608 | 23.40 | 16.8 |
| 3.9 | 5.08 | 3.90 | 4.27 | -0.28 | -0.03 | -0.06 | 2.35 | 2.78 | 2.38 | 0.22 | 0.00 | -0.07 | 2.179 | 0.574 | 22.70 | 16.6 |
| 4.0 | 4.76 | 4.11 | 4.26 | -0.25 | -0.15 | 0.00 | 2.83 | 2.74 | 2.52 | -0.02 | -0.05 | -0.12 | 2.182 | 0.618 | 25.05 | 16.9 |
| 4.1 | 4.32 | 4.00 | 4.23 | -0.10 | -0.27 | 0.14 | 2.69 | 2.85 | 2.31 | 0.01 | -0.28 | -0.04 | 2.135 | 0.613 | 25.47 | 16.3 |
| 4.2 | 4.18 | 3.82 | 4.36 | -0.08 | -0.04 | 0.10 | 2.52 | 2.74 | 2.35 | 0.02 | -0.52 | 0.08 | 2.116 | 0.600 | 25.54 | 16.0 |
| 4.3 | 4.12 | 3.76 | 4.37 | -0.08 | 0.19 | 0.08 | 2.32 | 2.43 | 2.36 | 0.06 | -0.44 | 0.11 | 2.098 | 0.565 | 24.62 | 15.5 |
| 4.4 | 4.17 | 4.03 | 4.51 | -0.09 | 0.27 | 0.01 | 2.18 | 2.26 | 2.46 | 0.01 | -0.32 | 0.19 | 2.129 | 0.541 | 24.12 | 15.6 |
| 4.5 | 4.30 | 4.21 | 4.42 | -0.03 | 0.30 | -0.10 | 2.05 | 2.25 | 2.61 | 0.00 | -0.19 | 0.12 | 2.144 | 0.537 | 24.47 | 15.7 |
| 4.6 | 4.50 | 4.54 | 4.46 | 0.01 | 0.20 | -0.07 | 2.17 | 2.18 | 2.75 | -0.02 | -0.10 | 0.07 | 2.190 | 0.540 | 25.17 | 16.3 |
| 4.7 | 4.43 | 5.18 | 4.09 | 0.21 | 0.16 | -0.06 | 2.34 | 2.46 | 2.93 | -0.04 | -0.18 | 0.02 | 2.215 | 0.582 | 27.74 | 17.1 |
| 4.8 | 4.26 | 5.54 | 3.93 | 0.39 | 0.22 | 0.02 | 2.34 | 3.72 | 2.49 | 0.36 | -0.15 | 0.06 | 2.232 | 0.638 | 31.03 | 17.6 |
| 4.9 | 4.14 | 4.20 | 4.38 | 0.05 | 0.19 | -0.07 | 2.09 | 4.95 | 2.33 | 0.76 | -0.12 | 0.14 | 2.180 | 0.716 | 35.58 | 18.1 |
| 5.0 | 4.36 | 2.51 | 4.60 | -0.47 | 0.21 | -0.13 | 1.74 | 4.07 | 2.75 | 0.66 | -0.16 | 0.06 | 2.072 | 0.688 | 34.88 | 17.7 |
| 5.1 | 4.86 | 2.88 | 4.52 | -0.55 | 0.23 | -0.08 | 1.64 | 2.72 | 3.01 | 0.34 | -0.09 | 0.03 | 2.104 | 0.584 | 30.16 | 16.3 |
| 5.2 | 5.35 | 3.50 | 4.26 | -0.59 | 0.21 | -0.10 | 1.77 | 2.65 | 3.29 | 0.25 | -0.14 | 0.07 | 2.172 | 0.591 | 31.17 | 17.1 |
| 5.3 | 5.98 | 4.02 | 4.02 | -0.61 | 0.30 | -0.18 | 2.23 | 2.84 | 3.27 | 0.10 | -0.14 | 0.00 | 2.249 | 0.618 | 33.20 | 18.1 |
| 5.4 | 6.11 | 4.01 | 3.81 | -0.64 | 0.35 | -0.06 | 3.10 | 3.71 | 2.94 | 0.04 | -0.08 | -0.12 | 2.271 | 0.716 | 39.17 | 19.2 |
| 5.5 | 6.16 | 3.11 | 4.66 | -0.80 | 0.45 | 0.01 | 3.82 | 4.04 | 2.91 | -0.17 | -0.05 | 0.01 | 2.293 | 0.782 | 43.59 | 20.4 |
| 5.6 | 5.65 | 2.49 | 4.60 | -0.64 | 0.61 | -0.11 | 5.07 | 3.26 | 4.26 | -0.62 | 0.32 | 0.02 | 2.260 | 0.928 | 52.68 | 21.1 |
| 5.7 | 4.16 | 3.12 | 3.23 | -0.10 | 0.13 | -0.07 | 5.63 | 2.79 | 4.66 | -0.75 | 0.64 | -0.09 | 2.133 | 1.022 | 59.05 | 21.0 |
| 5.8 | 2.84 | 3.41 | 2.35 | 0.30 | -0.23 | -0.01 | 4.87 | 3.33 | 3.80 | -0.33 | 0.36 | -0.08 | 1.974 | 1.014 | 59.62 | 20.2 |
| 5.9 | 2.65 | 2.89 | 2.53 | 0.07 | -0.22 | 0.00 | 3.91 | 3.93 | 3.07 | 0.11 | 0.06 | -0.05 | 1.899 | 0.957 | 57.26 | 18.5 |
| 6.0 | 2.70 | 1.83 | 2.58 | -0.20 | -0.05 | 0.00 | 3.37 | 3.65 | 2.96 | 0.11 | -0.03 | -0.10 | 1.796 | 0.926 | 56.31 | 17.4 |
| 6.1 | 3.03 | 1.59 | 2.67 | -0.38 | 0.02 | 0.10 | 2.77 | 2.49 | 2.36 | -0.01 | 0.10 | -0.09 | 1.724 | 0.737 | 45.56 | 13.8 |
| 6.2 | 3.74 | 2.35 | 3.30 | -0.41 | -0.15 | 0.16 | 2.92 | 1.92 | 2.39 | -0.23 | 0.18 | 0.00 | 1.882 | 0.640 | 40.22 | 13.5 |
| 6.3 | 3.60 | 2.72 | 3.30 | -0.26 | -0.27 | 0.11 | 3.40 | 2.18 | 2.74 | -0.33 | -0.01 | 0.10 | 1.930 | 0.718 | 45.86 | 15.0 |
| 6.4 | 3.40 | 2.75 | 3.15 | -0.19 | -0.22 | 0.04 | 3.31 | 2.14 | 2.65 | -0.32 | -0.10 | 0.09 | 1.899 | 0.711 | 46.14 | 14.6 |
| 6.5 | 3.38 | 2.75 | 3.22 | -0.20 | -0.19 | 0.05 | 3.32 | 2.19 | 2.53 | -0.34 | -0.20 | 0.07 | 1.901 | 0.704 | 46.41 | 14.6 |
| 6.6 | 3.29 | 2.83 | 3.46 | -0.05 | -0.15 | 0.08 | 3.14 | 1.80 | 2.38 | -0.42 | -0.19 | 0.10 | 1.899 | 0.642 | 42.92 | 13.8 |
| 6.7 | 3.51 | 3.38 | 3.73 | 0.00 | -0.24 | 0.08 | 3.15 | 1.80 | 2.81 | -0.31 | -0.39 | 0.20 | 1.991 | 0.650 | 44.15 | 15.0 |
| 6.8 | 3.61 | 3.62 | 3.31 | 0.03 | 0.03 | -0.06 | 3.26 | 2.09 | 2.93 | -0.32 | -0.64 | 0.28 | 1.997 | 0.691 | 47.60 | 15.7 |
| 6.9 | 3.39 | 3.65 | 3.27 | 0.10 | 0.51 | -0.23 | 3.69 | 2.41 | 2.58 | -0.32 | -0.50 | 0.21 | 1.991 | 0.726 | 50.81 | 16.3 |
| 7.0 | 2.85 | 3.43 | 3.69 | 0.20 | 0.50 | -0.22 | 3.30 | 2.47 | 2.36 | -0.18 | 0.01 | 0.02 | 1.951 | 0.694 | 49.26 | 15.4 |
| 7.1 | 3.21 | 3.61 | 4.21 | 0.07 | 0.15 | -0.13 | 2.75 | 2.29 | 2.72 | -0.06 | 0.03 | 0.00 | 2.021 | 0.640 | 46.03 | 15.3 |
| 7.2 | 3.76 | 3.77 | 4.16 | -0.05 | 0.19 | -0.13 | 2.86 | 2.51 | 3.33 | -0.14 | -0.15 | 0.02 | 2.092 | 0.693 | 50.58 | 16.7 |
| 7.3 | 3.98 | 3.91 | 3.88 | 0.05 | 0.31 | -0.15 | 3.40 | 2.46 | 3.63 | -0.31 | -0.07 | 0.00 | 2.117 | 0.748 | 55.34 | 17.7 |
| 7.4 | 3.69 | 4.33 | 3.53 | 0.30 | 0.26 | -0.11 | 3.68 | 2.82 | 3.57 | -0.15 | 0.06 | -0.05 | 2.116 | 0.793 | 59.48 | 18.3 |
| 7.5 | 3.51 | 4.26 | 3.76 | 0.13 | 0.11 | -0.07 | 3.88 | 3.30 | 3.57 | 0.02 | 0.05 | -0.03 | 2.132 | 0.840 | 63.89 | 19.0 |
| 7.6 | 3.13 | 4.45 | 3.60 | 0.18 | 0.19 | -0.12 | 3.70 | 3.83 | 4.02 | -0.02 | -0.17 | 0.03 | 2.132 | 0.903 | 69.59 | 19.9 |
| 7.7 | 3.19 | 3.48 | 3.11 | 0.09 | 0.42 | -0.19 | 3.36 | 4.78 | 4.12 | 0.20 | 0.11 | -0.12 | 2.060 | 0.992 | 77.41 | 20.3 |
| 7.8 | 3.78 | 2.71 | 3.01 | -0.10 | 0.10 | 0.01 | 3.13 | 3.99 | 3.82 | 0.13 | 0.24 | -0.18 | 1.999 | 0.912 | 72.12 | 18.8 |
| 7.9 | 4.40 | 2.83 | 2.91 | -0.14 | 0.03 | 0.04 | 3.98 | 3.90 | 4.06 | 0.12 | 0.08 | 0.00 | 2.074 | 0.960 | 76.84 | 20.2 |
| 8.0 | 3.73 | 2.62 | 2.52 | -0.34 | 0.03 | -0.06 | 4.90 | 3.72 | 3.70 | 0.02 | 0.06 | -0.01 | 2.001 | 1.026 | 83.17 | 20.4 |
| 8.1 | 2.99 | 2.74 | 2.81 | -0.28 | -0.05 | -0.02 | 4.78 | 3.57 | 3.50 | -0.24 | 0.01 | -0.05 | 1.964 | 1.006 | 82.55 | 19.7 |
| 8.2 | 2.69 | 2.68 | 2.82 | -0.10 | -0.03 | -0.02 | 4.50 | 3.79 | 3.54 | -0.27 | -0.16 | 0.01 | 1.940 | 1.016 | 84.43 | 19.8 |
| 8.3 | 2.66 | 2.33 | 3.00 | -0.07 | 0.14 | -0.09 | 4.19 | 3.54 | 3.47 | -0.22 | -0.24 | 0.01 | 1.905 | 0.980 | 82.46 | 19.0 |
| 8.4 | 2.98 | 2.65 | 3.22 | -0.02 | 0.32 | -0.04 | 4.14 | 3.24 | 3.68 | -0.19 | -0.14 | -0.09 | 1.958 | 0.941 | 80.14 | 18.7 |
| 8.5 | 3.00 | 2.75 | 3.19 | -0.09 | 0.25 | 0.01 | 4.61 | 3.51 | 4.06 | -0.19 | 0.01 | 0.04 | 2.002 | 1.014 | 87.39 | 20.2 |
| 8.6 | 2.49 | 2.62 | 2.93 | -0.02 | 0.26 | -0.15 | 4.66 | 3.39 | 4.22 | -0.20 | -0.08 | 0.04 | 1.946 | 1.051 | 91.57 | 20.4 |
| 8.7 | 2.61 | 2.95 | 2.88 | -0.10 | 0.39 | -0.20 | 4.33 | 3.27 | 4.33 | -0.22 | 0.06 | -0.12 | 1.961 | 1.015 | 89.46 | 20.0 |
| 8.8 | 2.75 | 3.26 | 2.56 | -0.02 | 0.25 | -0.05 | 4.79 | 3.77 | 4.59 | -0.35 | 0.17 | -0.27 | 2.011 | 1.090 | 97.18 | 21.6 |
| 8.9 | 2.34 | 2.92 | 2.17 | 0.12 | 0.18 | 0.17 | 4.93 | 4.20 | 4.45 | -0.30 | 0.12 | -0.18 | 1.954 | 1.158 | 104.48 | 22.5 |
| 9.0 | 2.13 | 2.64 | 2.13 | 0.12 | 0.23 | 0.17 | 4.98 | 4.26 | 4.18 | -0.19 | 0.07 | 0.07 | 1.915 | 1.168 | 106.57 | 22.4 |
| 9.1 | 1.85 | 2.36 | 2.22 | 0.06 | 0.27 | -0.05 | 4.93 | 4.30 | 4.29 | -0.14 | 0.18 | 0.14 | 1.889 | 1.193 | 110.05 | 22.7 |
| 9.2 | 1.61 | 2.15 | 1.91 | -0.03 | 0.14 | -0.15 | 4.83 | 4.07 | 4.30 | -0.25 | 0.25 | 0.00 | 1.827 | 1.205 | 112.33 | 22.6 |
| 9.3 | 1.63 | 2.37 | 1.93 | 0.11 | 0.11 | -0.12 | 4.61 | 3.97 | 4.06 | -0.33 | 0.10 | -0.13 | 1.820 | 1.157 | 109.07 | 21.7 |
| 9.4 | 1.54 | 2.37 | 1.99 | 0.21 | 0.21 | -0.02 | 4.79 | 4.15 | 4.08 | -0.32 | 0.17 | -0.16 | 1.835 | 1.183 | 112.71 | 22.3 |
| 9.5 | 1.32 | 2.45 | 2.04 | 0.32 | 0.19 | 0.03 | 4.56 | 4.38 | 4.03 | -0.16 | 0.20 | -0.13 | 1.827 | 1.183 | 113.89 | 22.4 |
| 9.6 | 1.43 | 2.06 | 2.23 | 0.21 | 0.14 | 0.03 | 4.55 | 4.75 | 4.25 | -0.03 | 0.32 | -0.15 | 1.846 | 1.224 | 119.10 | 23.1 |
| 9.7 | 1.40 | 1.71 | 1.99 | 0.08 | 0.00 | 0.20 | 4.56 | 4.62 | 4.51 | -0.06 | 0.20 | -0.14 | 1.812 | 1.259 | 123.78 | 23.7 |
| 9.8 | 1.44 | 1.49 | 1.87 | 0.06 | 0.14 | 0.16 | 4.76 | 4.54 | 4.52 | -0.17 | 0.22 | 0.09 | 1.799 | 1.279 | 127.03 | 24.0 |
| 9.9 | 1.19 | 1.45 | 1.74 | 0.12 | 0.00 | -0.02 | 5.04 | 4.38 | 4.65 | -0.23 | 0.33 | 0.07 | 1.785 | 1.314 | 131.84 | 24.7 |
| 10.0 | 0.65 | 1.33 | 1.60 | 0.23 | -0.06 | -0.03 | 5.03 | 4.41 | 4.65 | -0.24 | 0.20 | -0.06 | 1.738 | 1.351 | 136.94 | 25.5 |
| 10.5 | 0.06 | 1.06 | 0.44 | 0.38 | -0.08 | -0.01 | 4.02 | 4.13 | 4.33 | 0.14 | 0.21 | 0.13 | 1.535 | 1.354 | 144.14 | 26.0 |
| 11.0 | -0.12 | 0.24 | -0.18 | 0.07 | -0.16 | 0.00 | 3.84 | 4.11 | 4.32 | 0.19 | 0.05 | 0.01 | 1.426 | 1.433 | 159.81 | 28.2 |
| 11.5 | -0.52 | -0.38 | -0.66 | -0.16 | -0.05 | -0.12 | 3.50 | 3.60 | 3.57 | -0.03 | 0.17 | 0.02 | 1.240 | 1.434 | 167.10 | 29.9 |
| 12.0 | -0.33 | -0.46 | -0.66 | -0.11 | 0.07 | -0.08 | 3.09 | 3.30 | 2.99 | 0.10 | 0.06 | -0.08 | 1.158 | 1.349 | 164.12 | 28.6 |
| 12.5 | -0.60 | -0.53 | -0.47 | -0.01 | -0.06 | 0.07 | 2.92 | 3.04 | 3.06 | 0.02 | 0.08 | -0.10 | 1.123 | 1.340 | 169.80 | 28.7 |
| 13.0 | -0.88 | -0.85 | -0.67 | 0.02 | -0.05 | 0.10 | 2.45 | 2.67 | 2.69 | 0.12 | 0.06 | -0.08 | 0.981 | 1.327 | 174.82 | 31.0 |
| 13.5 | -0.73 | -0.91 | -0.91 | -0.09 | -0.10 | 0.09 | 2.17 | 2.32 | 2.25 | 0.10 | 0.00 | 0.01 | 0.882 | 1.275 | 174.44 | 31.7 |
| 14.0 | -0.85 | -0.95 | -0.95 | 0.00 | -0.03 | 0.10 | 1.85 | 1.88 | 1.77 | 0.03 | -0.07 | 0.08 | 0.753 | 1.218 | 172.81 | 34.0 |
| 14.5 | -0.78 | -0.81 | -0.66 | -0.05 | -0.04 | 0.00 | 1.52 | 1.47 | 1.59 | -0.01 | -0.06 | -0.02 | 0.690 | 1.107 | 162.74 | 32.5 |
| 15.0 | -0.75 | -0.74 | -0.76 | 0.01 | -0.01 | -0.01 | 1.23 | 1.20 | 1.30 | -0.07 | -0.06 | 0.06 | 0.592 | 1.050 | 159.59 | 35.0 |
| 15.5 | -0.54 | -0.52 | -0.52 | 0.01 | -0.06 | 0.00 | 1.10 | 1.01 | 1.09 | -0.04 | -0.05 | -0.01 | 0.576 | 0.926 | 145.50 | 31.1 |
| 16.0 | -0.40 | -0.45 | -0.48 | 0.05 | 0.11 | -0.04 | 0.92 | 0.96 | 1.03 | 0.00 | -0.02 | -0.01 | 0.559 | 0.869 | 140.95 | 29.8 |
| 16.5 | -0.25 | -0.34 | -0.39 | 0.01 | 0.07 | -0.02 | 0.93 | 0.83 | 0.90 | -0.03 | 0.03 | 0.00 | 0.555 | 0.798 | 133.48 | 27.5 |
| 17.0 | -0.29 | -0.31 | -0.30 | 0.00 | 0.00 | 0.03 | 0.81 | 0.78 | 0.76 | 0.00 | 0.04 | -0.04 | 0.518 | 0.754 | 129.88 | 27.9 |
| 17.5 | -0.16 | -0.17 | -0.25 | -0.01 | -0.02 | 0.00 | 0.74 | 0.69 | 0.72 | -0.01 | 0.04 | 0.01 | 0.524 | 0.682 | 120.91 | 24.8 |
| 18.0 | -0.15 | -0.13 | -0.12 | 0.01 | -0.02 | 0.02 | 0.70 | 0.67 | 0.67 | 0.00 | 0.00 | -0.01 | 0.528 | 0.643 | 117.38 | 23.2 |
| 18.5 | -0.07 | -0.07 | -0.12 | 0.01 | -0.03 | 0.01 | 0.69 | 0.58 | 0.65 | -0.02 | 0.02 | 0.02 | 0.526 | 0.605 | 113.53 | 22.0 |
| 19.0 | -0.10 | -0.07 | -0.04 | -0.03 | -0.02 | 0.00 | 0.63 | 0.56 | 0.55 | 0.00 | -0.02 | 0.01 | 0.507 | 0.572 | 110.24 | 21.9 |
| 19.5 | -0.03 | 0.01 | 0.01 | 0.00 | -0.01 | 0.01 | 0.52 | 0.44 | 0.50 | -0.01 | -0.02 | -0.02 | 0.493 | 0.495 | 97.92 | 20.3 |
| 20.0 | -0.03 | 0.05 | 0.05 | 0.02 | 0.01 | 0.01 | 0.48 | 0.46 | 0.51 | -0.03 | -0.02 | 0.02 | 0.503 | 0.478 | 96.93 | 19.2 |
| 20.5 | 0.04 | 0.09 | 0.04 | 0.03 | 0.00 | 0.01 | 0.40 | 0.41 | 0.45 | 0.00 | -0.01 | 0.01 | 0.491 | 0.429 | 89.18 | 18.5 |
| 21.0 | 0.09 | 0.14 | 0.09 | 0.01 | 0.00 | 0.01 | 0.38 | 0.37 | 0.42 | 0.00 | 0.00 | 0.00 | 0.507 | 0.385 | 82.04 | 16.2 |
| 21.5 | 0.12 | 0.17 | 0.12 | 0.02 | -0.01 | 0.00 | 0.34 | 0.39 | 0.36 | 0.01 | -0.01 | 0.00 | 0.510 | 0.356 | 77.62 | 15.4 |
| 22.0 | 0.17 | 0.18 | 0.16 | 0.00 | 0.02 | 0.01 | 0.32 | 0.32 | 0.34 | 0.00 | -0.02 | 0.01 | 0.517 | 0.315 | 70.34 | 13.9 |
| 22.5 | 0.19 | 0.19 | 0.20 | -0.01 | 0.00 | -0.01 | 0.30 | 0.31 | 0.32 | 0.00 | 0.01 | 0.02 | 0.529 | 0.293 | 66.86 | 12.7 |
| 23.0 | 0.22 | 0.23 | 0.22 | 0.00 | 0.00 | 0.00 | 0.29 | 0.27 | 0.29 | 0.00 | -0.01 | -0.01 | 0.541 | 0.261 | 60.74 | 11.4 |
| 23.5 | 0.24 | 0.28 | 0.26 | 0.01 | 0.00 | -0.01 | 0.25 | 0.26 | 0.25 | 0.00 | 0.00 | 0.00 | 0.559 | 0.226 | 53.78 | 9.9 |
| 24.0 | 0.27 | 0.27 | 0.25 | 0.00 | 0.01 | 0.00 | 0.22 | 0.23 | 0.25 | 0.01 | 0.00 | 0.00 | 0.557 | 0.212 | 51.67 | 9.8 |

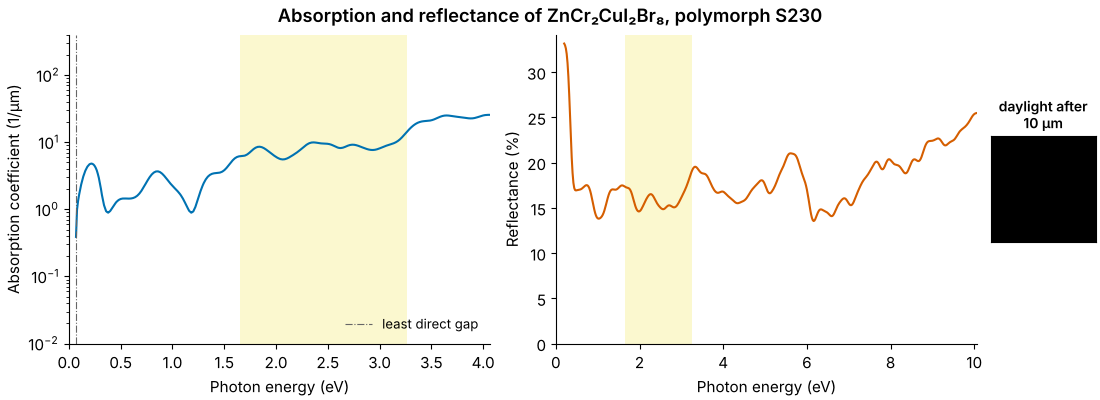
The absorption coefficient of the mean permittivity (left), and the reflectance face on as a mean over polarisations, smoothed by 0.05 eV (middle), with no correction to its gap. Yellow marks the visible range. The square is the colour of daylight after 10 µm of the crystal, with no loss to reflection.

Daylight that has passed 10 µm of the crystal has the CIELAB coordinates L* 0, a* 0, b* 0, which is black. Daylight and the eye are the CIE's standards, D65 and the observer of 1931.

These are the most prominent peaks of the mean ε₂ between bands below 10 eV, after smoothing by 0.1 eV. The shares are those of the transitions within 0.25 eV of each, by the shells on which they start and end.

| Energy (eV) | ε₂ | Largest shares |
| --- | --- | --- |
| 0.16 | 8.89 | Cu d → I p 34%, I p → I p 20% and Br p → I p 15% |
| 0.82 | 1.57 | Br p → I p 52%, Br p → Cu d 12% and Br p → Br p 8% |
| 1.78 | 1.85 | Cu d → Cr d 26%, I p → Cr d 16% and Br p → Cr d 12% |
| 2.36 | 1.72 | Br p → Cr d 27%, Cu d → Cr d 13% and I p → Cr d 11% |
| 3.60 | 2.91 | Br p → Cr d 31%, Cu d → Cr d 19% and I p → Cr d 9% |
| 5.68 | 4.14 | Br p → Cr d 34% and Br p → Br p 9% |

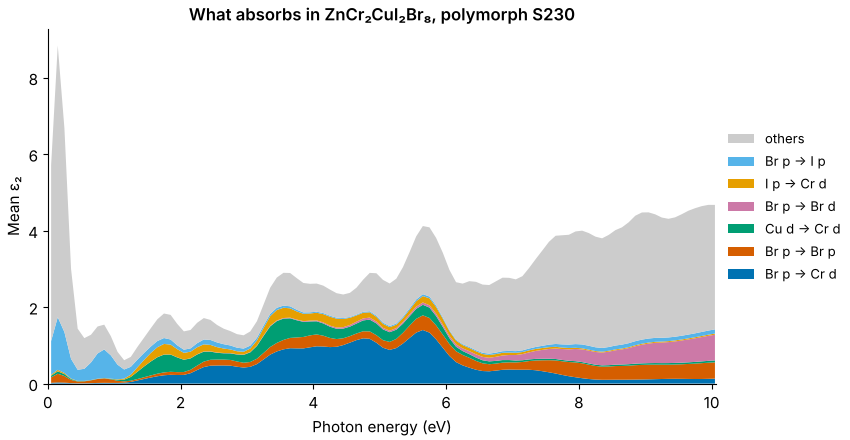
The mean ε₂, with no correction to its gap, smoothed by 0.1 eV and split by the shells on which its transitions start and end. The shares are those at the coarser mesh's points, by the states' weights in the atoms' spheres.

#### Energy loss and films

A fast electron loses energy in proportion to −Im(1/ε), which peaks at a plasmon, where ε₁ passes through zero. A peak at which ε₁ stays far from zero comes from transitions between bands, and the main plasmon can lie above the range shown. Local fields, which are left out, move such peaks, and transitions above 30 eV count here only by their static part.

A free-standing film of thickness d passes the share |(1 − r²) e^(iδ) / (1 − r² e^(2iδ))|² of the light, with r = (√ε − 1)/(√ε + 1) and δ = 2π √ε d/λ. The table gives it in %, for the mean permittivity.

| Wavelength (nm) | 50 nm | 200 nm | 1000 nm |
| --- | --- | --- | --- |
| 193 | 8.5 | 0.0 | 0.0 |
| 248 | 14.3 | 0.1 | 0.0 |
| 355 | 24.1 | 1.0 | 0.0 |
| 405 | 38.6 | 11.6 | 0.0 |
| 486 | 40.0 | 12.8 | 0.0 |
| 589 | 44.7 | 21.2 | 0.2 |
| 656 | 42.5 | 14.3 | 0.0 |
| 1064 | 71.3 | 69.9 | 28.7 |
| 1550 | 63.7 | 33.0 | 2.6 |
| 2500 | 82.3 | 46.7 | 18.3 |

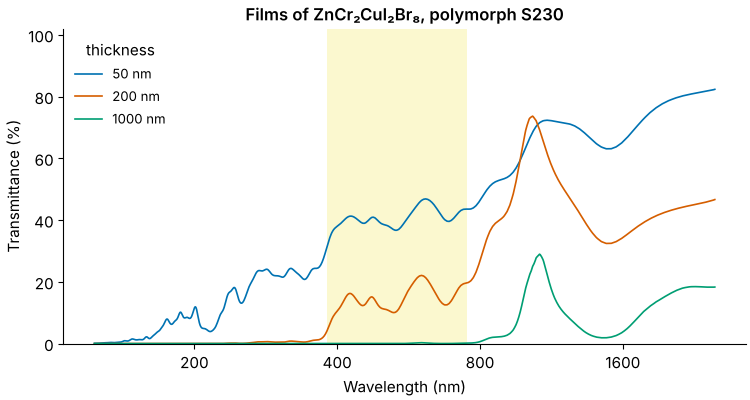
The transmittance of free-standing films of fine grains, with their interference fringes, with no correction to its gap. Yellow marks the visible range.

#### Error bars

Each value was found again from the coarser mesh's spectrum, and its error bar is the size of the change. That covers the sampling of the Brillouin zone alone, and not along a₃, where both meshes have the same count. Neither covers excitons, local fields or the lattice's motion.

|  | Finer mesh | Coarser mesh | ± |
| --- | --- | --- | --- |
| Mean electronic permittivity | 20.763 | -0.223 | 20.986 |
| Least principal permittivity | 5.751 | -10.965 | 16.716 |
| Greatest principal permittivity | 47.648 | 5.787 | 41.861 |
| Energy at which absorption first reaches 1 per µm (eV) | 0.078 | 0.369 | 0.291 |
| Absorption 0.5 eV above the least direct gap (1/µm) | 1.45 | 0.80 | 0.64 |
| Absorption 1 eV above the least direct gap (1/µm) | 1.72 | 0.98 | 0.75 |
| Reflectance at 589 nm (%) | 15.44 | 16.81 | 1.37 |

#### Limits

No hybrid's gap was found, because its starting point had no gap on its coarser mesh, so the spectrum keeps r²SCAN+rVV10+U's gap, which is probably too narrow.

The run with spin–orbit coupling gave no result, because its starting point had no gap on its coarser mesh.

The band edges were sought only at the meshes' points, so the gaps are upper limits, which the error bars don't cover.

Gaussians at a few k-points give the absorption just above the edge as separate bumps, and what they spill under the least direct gap is cut from ε₂ but kept in ε₁. So the onset and any thin film's efficiency are rough.

Transitions within an open shell (d–d or f–f), which are weak but can set a crystal's colour, aren't described by independent electrons. Nor are the multiplets and the pull of a hole left in such a shell, so an edge that starts on one is rough.



Further known sources of error: the limited number of empty bands.

